# Simulated properties of Mg3Ga2B4O12, polymorph F1

The nominal charges in Mg3Ga2B4O12 are Mg +2, Ga +3, B +3 and O -2. A structure search gave the polymorphs and their orderings their names. “The learned potential” is the interatomic potential of that search. Our DFT code, like VASP, is a plane-wave DFT code. These logs supplement a report on the compound, whose other calculations supply the inputs that aren't derived here.

F1-1, one ordering of polymorph F1, as relaxed in r²SCAN+rVV10 with no U, in fractional coordinates:
C2/m; a 17.978, b 3.163, c 7.647, α 90.0, β 107.7, γ 90.0
Mg 2a 0.000 0.000 0.000
Mg 4i 0.186 0.000 0.339
Ga 4i 0.017 0.500 0.324
B 4i 0.358 0.000 0.014
B 4i 0.150 0.500 0.665
O 4i 0.441 0.000 0.073
O 4i 0.061 0.000 0.271
O 4i 0.195 0.500 0.550
O 4i 0.322 0.000 0.833
O 4i 0.430 0.000 0.415
O 4i 0.180 0.500 0.853
Mg has 6 O at 2.03–2.23 Å; Ga has 5 O at 1.86–1.99 Å; B has 3 O at 1.33–1.42 Å.
By those neighbours, the Mg polyhedra share corners and edges with one another and form sheets; the Ga polyhedra share corners and edges with one another and form chains; the B polyhedra share corners with one another and form isolated groups. All the bonds between cations and anions together form a three-dimensional network.

A calculation below may use another cell or other axes, or relax the structure again.

## Charges and bonding of Mg3Ga2B4O12 in polymorph F1

Values are for ordering F1-1 (C2/m) alone. It stands for 100% of this polymorph's weight at 300 K, which includes any orderings that have no DFT of their own.

Bader's analysis divides space at the surfaces across which the electron density has no gradient, so that each nucleus has a basin. The basins were found in the density of all electrons, rebuilt from the projector-augmented waves, with the weights of Yu and Trinkle in critic2. The smooth valence density was then added up in them, since a grid can't resolve the cusps at the nuclei.

The cell has 21 atoms, and these vectors in Å, which fix the axes x, y and z and all fractional coordinates: a₁ = (0.0000, 3.1625, 0.0000); a₂ = (-2.3129, 0.0000, 7.2892); a₃ = (8.9889, -1.5813, -0.0134). The density is that of r²SCAN+rVV10 in VASP at 600 eV, on a 7×3×3 mesh of k-points, and is tabulated on a grid of 54×128×160 points.

```
       N       E                     dE             d eps       ncg     rms          rms(c)
DAV:   1    -0.188122651584E+03   -0.18812E+03   -0.36907E+00  6864   0.177E+01    0.177E+00
DAV:   2    -0.188108942556E+03    0.13709E-01   -0.27114E-01  9192   0.462E+00    0.276E+00
DAV:   3    -0.188112184950E+03   -0.32424E-02   -0.17947E-02  7664   0.846E-01    0.288E+00
DAV:   4    -0.188112381649E+03   -0.19670E-03   -0.54914E-03  9248   0.872E-01    0.460E+00
DAV:   5    -0.188111482339E+03    0.89931E-03   -0.98591E-02  8696   0.289E+00    0.490E+00
DAV:   6    -0.188107010337E+03    0.44720E-02   -0.12992E-02  8888   0.950E-01    0.225E+00
DAV:   7    -0.188106666510E+03    0.34383E-03   -0.21961E-03  9400   0.323E-01    0.169E+00
DAV:   8    -0.188106537631E+03    0.12888E-03   -0.37557E-04  8490   0.157E-01    0.152E+00
DAV:   9    -0.188106772264E+03   -0.23463E-03   -0.16185E-03  8680   0.415E-01    0.655E-01
DAV:  10    -0.188107136315E+03   -0.36405E-03   -0.48522E-04  8112   0.162E-01    0.318E-01
DAV:  11    -0.188107131952E+03    0.43632E-05   -0.20235E-05  5262   0.380E-02
   1 F= -.18810713E+03 E0= -.18810713E+03  d E =-.523443E-24
```

This is critic2's table, with the atoms in order of atomic number. Volumes are in bohr³, each of 0.14818 Å³. The last column has the valence electrons in each basin, and the columns cp, ncp and mult, which label the sites, aren't used. Nor are Pop and Lap, the sums of the whole density and its Laplacian, which the cusps spoil.

```
* Integrated atomic properties
# Integrable properties 1 to 4
# Id   cp   ncp   Name  Z   mult     Volume            Pop             Lap          electrons
  1    1    1      B    5   --   1.10088021E+01  2.59355461E+00 -3.06555516E-02  6.02057104E-01
  2    2    2      B    5   --   1.09735377E+01  2.60381415E+00  3.33196949E-02  6.01067379E-01
  3    3    2      B    5   --   1.09736022E+01  2.60380989E+00  3.32127475E-02  6.01069869E-01
  4    4    1      B    5   --   1.10087621E+01  2.59355573E+00 -3.07457149E-02  6.02056023E-01
  5    5    3      O    8   --   8.91691732E+01  9.61447177E+00  5.86182750E-01  7.57868961E+00
  6    6    4      O    8   --   8.86522593E+01  9.39138615E+00  2.16424660E-01  7.38977831E+00
  7    7    5      O    8   --   1.01036839E+02  9.63041817E+00 -1.88245077E-02  7.62873950E+00
  8    8    6      O    8   --   1.04226658E+02  9.62036273E+00  1.44497346E-02  7.61038993E+00
  9    9    7      O    8   --   8.80047506E+01  9.48348021E+00 -2.90261334E-01  7.47728287E+00
  10   10   7      O    8   --   8.80045592E+01  9.48350298E+00 -2.90156333E-01  7.47727061E+00
  11   11   8      O    8   --   1.05414971E+02  9.60656731E+00 -5.37727942E-02  7.61837343E+00
  12   12   8      O    8   --   1.05414737E+02  9.60655833E+00 -5.38114305E-02  7.61836055E+00
  13   13   4      O    8   --   8.86523366E+01  9.39138508E+00  2.15985735E-01  7.38977731E+00
  14   14   3      O    8   --   8.91692118E+01  9.61445177E+00  5.86525725E-01  7.57867920E+00
  15   15   6      O    8   --   1.04226806E+02  9.62035763E+00  1.45410898E-02  7.61039450E+00
  16   16   5      O    8   --   1.01036846E+02  9.63039668E+00 -1.87637339E-02  7.62872677E+00
  17   17   9      Mg   12  --   3.06227396E+01  1.11434975E+01 -1.23223622E+00  3.22435892E-01
  18   18   10     Mg   12  --   3.30614063E+01  1.01885876E+01 -1.40103522E-01  2.93192349E-01
  19   19   10     Mg   12  --   3.30614012E+01  1.01885222E+01 -1.39764150E-01  2.93192651E-01
  20   20   11     Ga   31  --   5.19841113E+01  2.80343083E+01  2.99321296E-01  1.10392341E+01
  21   21   11     Ga   31  --   5.19841161E+01  2.80341505E+01  2.99131860E-01  1.10392345E+01
------------------------------------------------------------------------------------------------
  Sum                            1.39768763E+03  2.12677139E+02 -4.77656803E-12  1.16000002E+02
```

critic2 took 3.2 s, reading the grids included, with 16 threads (AMD EPYC).

The basins hold 116.000 of the cell's 116 valence electrons, and fill 207.12 of its 207.12 Å³. An atom's charge is the valence count that the calculation gives it, less the electrons N in its basin. Its radius is that of a sphere of the basin's volume.

| Site | Atoms | Fractional position | Valence | N | Charge (e) | Volume (Å³) | Radius (Å) |
| --- | --- | --- | --- | --- | --- | --- | --- |
| Mg1 | 1 | 0.000 0.000 0.000 | 2 | 0.322 | +1.678 | 4.54 | 1.03 |
| Mg2 | 2 | 0.186 0.339 0.371 | 2 | 0.293 | +1.707 | 4.90 | 1.05 |
| Ga | 2 | 0.517 0.324 0.034 | 13 | 11.039 | +1.961 | 7.70 | 1.23 |
| B1 | 2 | 0.358 0.014 0.716 | 3 | 0.602 | +2.398 | 1.63 | 0.73 |
| B2 | 2 | 0.650 0.665 0.301 | 3 | 0.601 | +2.399 | 1.63 | 0.73 |
| O1 | 2 | 0.441 0.073 0.882 | 6 | 7.579 | -1.579 | 13.21 | 1.47 |
| O2 | 2 | 0.061 0.271 0.122 | 6 | 7.390 | -1.390 | 13.14 | 1.46 |
| O3 | 2 | 0.695 0.550 0.389 | 6 | 7.629 | -1.629 | 14.97 | 1.53 |
| O4 | 2 | 0.322 0.833 0.644 | 6 | 7.610 | -1.610 | 15.44 | 1.54 |
| O5 | 2 | 0.430 0.415 0.861 | 6 | 7.477 | -1.477 | 13.04 | 1.46 |
| O6 | 2 | 0.680 0.853 0.360 | 6 | 7.618 | -1.618 | 15.62 | 1.55 |

For an error bar the charges were found again in r²SCAN with lighter settings: 500 eV, a 3×2×1 mesh, a grid of 48×108×128 points and no rVV10.

```
* Integrated atomic properties
# Integrable properties 1 to 4
# Id   cp   ncp   Name  Z   mult     Volume            Pop             Lap          electrons
  1    1    1      B    5   --   1.08815887E+01  2.59193853E+00  1.29015429E-01  6.03993767E-01
  2    2    2      B    5   --   1.08441896E+01  2.59289642E+00  1.60797906E-01  6.02599099E-01
  3    3    2      B    5   --   1.08442629E+01  2.59290140E+00  1.61028541E-01  6.02602024E-01
  4    4    1      B    5   --   1.08815409E+01  2.59194068E+00  1.29119607E-01  6.03992781E-01
  5    5    3      O    8   --   8.89206996E+01  9.67810930E+00 -3.62410490E-01  7.57565432E+00
  6    6    4      O    8   --   8.87000137E+01  9.39529819E+00 -4.80277559E-01  7.38927131E+00
  7    7    5      O    8   --   1.00933253E+02  9.61975654E+00 -1.38395384E-01  7.62736996E+00
  8    8    6      O    8   --   1.04295357E+02  9.60343791E+00 -3.12160081E-02  7.60979583E+00
  9    9    7      O    8   --   8.78427805E+01  9.46624394E+00  7.24480813E-02  7.47321740E+00
  10   10   7      O    8   --   8.78425980E+01  9.46618584E+00  7.33566610E-02  7.47320538E+00
  11   11   8      O    8   --   1.05594890E+02  9.64558846E+00 -1.44682530E-01  7.61889449E+00
  12   12   8      O    8   --   1.05594655E+02  9.64556553E+00 -1.44632094E-01  7.61888143E+00
  13   13   4      O    8   --   8.87000897E+01  9.39530840E+00 -4.79990617E-01  7.38927028E+00
  14   14   3      O    8   --   8.89207430E+01  9.67817222E+00 -3.62464967E-01  7.57564347E+00
  15   15   6      O    8   --   1.04295506E+02  9.60343464E+00 -3.10990491E-02  7.60980043E+00
  16   16   5      O    8   --   1.00933261E+02  9.61976518E+00 -1.38595035E-01  7.62735701E+00
  17   17   9      Mg   12  --   3.09101414E+01  1.19101898E+01  1.72896706E+00  3.24581290E-01
  18   18   10     Mg   12  --   3.32701323E+01  1.01249844E+01  4.53774564E-02  2.94259053E-01
  19   19   10     Mg   12  --   3.32701287E+01  1.01250958E+01  4.53279732E-02  2.94259407E-01
  20   20   11     Ga   31  --   5.21058954E+01  2.81072396E+01 -1.15305331E-01  1.10426762E+01
  21   21   11     Ga   31  --   5.21059015E+01  2.81064223E+01 -1.16369651E-01  1.10426766E+01
------------------------------------------------------------------------------------------------
  Sum                            1.39768763E+03  2.13560475E+02 -1.64607217E-12  1.16000002E+02
```

critic2 took 3.0 s, reading the grids included, with 16 threads (AMD EPYC).

Then they were found with those settings in the hybrid HSE06.

```
       N       E                     dE             d eps       ncg     rms          rms(c)
DAV:   1    -0.178233618074E+03   -0.17823E+03   -0.11622E+00   844   0.140E+01    0.105E+00
DAV:   2    -0.178260309136E+03   -0.26691E-01   -0.25922E-01   728   0.346E+00    0.235E+00
DAV:   3    -0.178259720470E+03    0.58867E-03   -0.17084E-02   844   0.100E+00    0.201E+00
DAV:   4    -0.178259936418E+03   -0.21595E-03   -0.35886E-03   740   0.436E-01    0.161E+00
DAV:   5    -0.178260194490E+03   -0.25807E-03   -0.54992E-04   432   0.186E-01    0.125E+00
DAV:   6    -0.178260340240E+03   -0.14575E-03   -0.33224E-04   348   0.120E-01    0.958E-01
DAV:   7    -0.178260437104E+03   -0.96864E-04   -0.20908E-04   336   0.133E-01    0.734E-01
DAV:   8    -0.178260502486E+03   -0.65382E-04   -0.19221E-04   328   0.975E-02    0.569E-01
DAV:   9    -0.178260549202E+03   -0.46715E-04   -0.13562E-04   316   0.104E-01    0.440E-01
DAV:  10    -0.178260580891E+03   -0.31689E-04   -0.11171E-04   308   0.780E-02    0.346E-01
DAV:  11    -0.178260603206E+03   -0.22315E-04   -0.82356E-05   316   0.793E-02    0.271E-01
DAV:  12    -0.178260618355E+03   -0.15149E-04   -0.64337E-05   308   0.585E-02    0.216E-01
DAV:  13    -0.178260628751E+03   -0.10395E-04   -0.47287E-05   308   0.593E-02    0.171E-01
DAV:  14    -0.178260636050E+03   -0.72998E-05   -0.36606E-05   308   0.425E-02
   1 F= -.17826064E+03 E0= -.17826064E+03  d E =-.264113E-23
```

```
* Integrated atomic properties
# Integrable properties 1 to 4
# Id   cp   ncp   Name  Z   mult     Volume            Pop             Lap          electrons
  1    1    1      B    5   --   1.11433994E+01  2.60661903E+00  1.26735022E-01  6.18547404E-01
  2    2    2      B    5   --   1.10977213E+01  2.60781154E+00  1.52955199E-01  6.17382474E-01
  3    3    2      B    5   --   1.10977745E+01  2.60781593E+00  1.53189384E-01  6.17384860E-01
  4    4    1      B    5   --   1.11433614E+01  2.60662123E+00  1.26841898E-01  6.18546438E-01
  5    5    3      O    8   --   8.88963852E+01  9.67491797E+00 -3.22987070E-01  7.57264135E+00
  6    6    4      O    8   --   8.88804012E+01  9.39915007E+00 -4.80025289E-01  7.39322629E+00
  7    7    5      O    8   --   1.00766502E+02  9.61256872E+00 -1.46224464E-01  7.62034389E+00
  8    8    6      O    8   --   1.04122646E+02  9.59708328E+00 -5.59207709E-02  7.60352050E+00
  9    9    7      O    8   --   8.80254671E+01  9.46777366E+00  4.07166763E-02  7.47485038E+00
  10   10   7      O    8   --   8.80253568E+01  9.46771989E+00  4.15854164E-02  7.47484271E+00
  11   11   8      O    8   --   1.05490071E+02  9.63655648E+00 -1.08011081E-01  7.60999279E+00
  12   12   8      O    8   --   1.05489805E+02  9.63653691E+00 -1.07930470E-01  7.60998419E+00
  13   13   4      O    8   --   8.88803580E+01  9.39915936E+00 -4.79732975E-01  7.39322530E+00
  14   14   3      O    8   --   8.88964303E+01  9.67498496E+00 -3.23074356E-01  7.57263489E+00
  15   15   6      O    8   --   1.04122810E+02  9.59707908E+00 -5.58456440E-02  7.60352380E+00
  16   16   5      O    8   --   1.00766433E+02  9.61258187E+00 -1.46396153E-01  7.62033624E+00
  17   17   9      Mg   12  --   3.10052384E+01  1.19169361E+01  1.62341806E+00  3.30806059E-01
  18   18   10     Mg   12  --   3.34053251E+01  1.01311481E+01  4.70081966E-02  2.99832600E-01
  19   19   10     Mg   12  --   3.34053306E+01  1.01312600E+01  4.69725985E-02  2.99833363E-01
  20   20   11     Ga   31  --   5.15134050E+01  2.80884708E+01 -6.61250549E-02  1.10242727E+01
  21   21   11     Ga   31  --   5.15134059E+01  2.80876535E+01 -6.71491192E-02  1.10242732E+01
------------------------------------------------------------------------------------------------
  Sum                            1.39768763E+03  2.13560448E+02  2.99817116E-12  1.16000001E+02
```

The error bar is the root of the sum of the squares of the two changes in each element's mean. It covers the settings and the choice between these two functionals, and not the choice of how to divide space.

| Element | First run (e) | Lighter settings (e) | HSE06 (e) | ± |
| --- | --- | --- | --- | --- |
| Mg | +1.697 | +1.696 | +1.690 | 0.006 |
| Ga | +1.961 | +1.957 | +1.976 | 0.019 |
| B | +2.398 | +2.397 | +2.382 | 0.015 |
| O | -1.551 | -1.549 | -1.546 | 0.004 |

Hirshfeld's rule divides space otherwise. It shares the density at each point among the atoms in proportion to their free, neutral densities, and usually gives smaller charges. Here it was applied to the smooth valence density of the first run.

```
* Integrated atomic properties
# Integrable properties 1 to 4
# Id   cp   ncp   Name  Z   mult     Volume            Pop             Lap          electrons
  1    1    1      B    5   --   7.07261502E+01  4.70640819E+00  4.01447164E+00  2.72803842E+00
  2    2    2      B    5   --   6.97605914E+01  4.71749778E+00  4.03657161E+00  2.73031166E+00
  3    3    2      B    5   --   6.97605914E+01  4.71748960E+00  4.03655848E+00  2.73031025E+00
  4    4    1      B    5   --   7.07261502E+01  4.70641380E+00  4.01448242E+00  2.72804181E+00
  5    5    3      O    8   --   4.88077429E+01  8.29286984E+00 -3.01560514E+00  6.24184940E+00
  6    6    4      O    8   --   5.10153050E+01  8.30867684E+00 -2.55779971E+00  6.29355823E+00
  7    7    5      O    8   --   5.32014692E+01  8.26415613E+00 -3.03825461E+00  6.24729479E+00
  8    8    6      O    8   --   5.67452033E+01  8.30485969E+00 -2.82359664E+00  6.27661137E+00
  9    9    7      O    8   --   5.02407889E+01  8.26422224E+00 -2.72082955E+00  6.24663602E+00
  10   10   7      O    8   --   5.02407889E+01  8.26424939E+00 -2.72081061E+00  6.24662791E+00
  11   11   8      O    8   --   5.93951098E+01  8.18968338E+00 -2.87268646E+00  6.18791682E+00
  12   12   8      O    8   --   5.93951098E+01  8.18966007E+00 -2.87270605E+00  6.18788964E+00
  13   13   4      O    8   --   5.10153050E+01  8.30866120E+00 -2.55782220E+00  6.29354268E+00
  14   14   3      O    8   --   4.88077429E+01  8.29284606E+00 -3.01559997E+00  6.24183461E+00
  15   15   6      O    8   --   5.67452033E+01  8.30486086E+00 -2.82358661E+00  6.27662206E+00
  16   16   5      O    8   --   5.32014692E+01  8.26412827E+00 -3.03825493E+00  6.24727514E+00
  17   17   9      Mg   12  --   8.31382810E+01  1.25259673E+01  3.69005200E+00  1.76061884E+00
  18   18   10     Mg   12  --   9.68654310E+01  1.15436078E+01  3.76070047E+00  1.68238801E+00
  19   19   10     Mg   12  --   9.68654310E+01  1.15435420E+01  3.76069798E+00  1.68238779E+00
  20   20   11     Ga   31  --   1.00516881E+02  2.94837486E+01  3.37201137E+00  1.24851235E+01
  21   21   11     Ga   31  --   1.00516881E+02  2.94835904E+01  3.37200652E+00  1.24851234E+01
------------------------------------------------------------------------------------------------
  Sum                            1.39768763E+03  2.12677139E+02  2.41264786E-11  1.16000002E+02
```

critic2 took 10.4 s, reading the grids included, with 16 threads (AMD EPYC).

| Element | Valence | Mean N | Hirshfeld charge (e) | Bader charge (e) |
| --- | --- | --- | --- | --- |
| Mg | 2 | 1.708 | +0.292 | +1.697 |
| Ga | 13 | 12.485 | +0.515 | +1.961 |
| B | 3 | 2.729 | +0.271 | +2.398 |
| O | 6 | 6.249 | -0.249 | -1.551 |

The nominal charges are oxidation states that were assumed with the composition, and not calculated, so they need not be this structure's. Against them the mean Bader charges are Mg +1.70 for +2 (85%), Ga +1.96 for +3 (65%), B +2.40 for +3 (80%) and O -1.55 for -2 (78%).

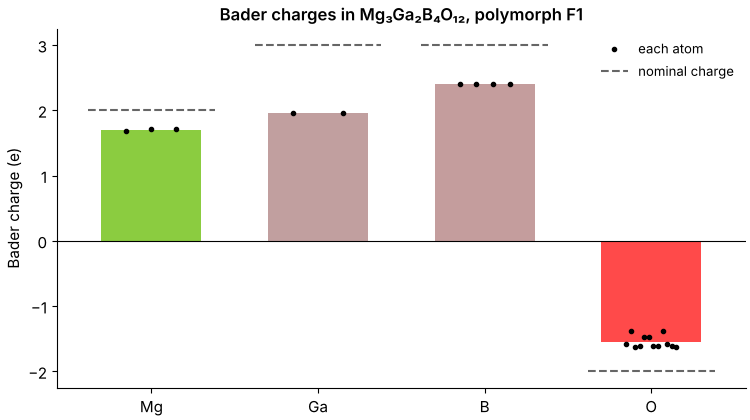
The Bader charge of each atom (dots) and each element's mean (bars), with the assumed nominal charges (dashed).

Neighbours are pairs with no third atom in the sphere that they span, and within 1.2 times either atom's nearest distance, with each distance scaled by the two covalent radii. A contact with under a fifth of the density of the densest one between the same elements is left out, as is one whose line dips twice. Along each pair's straight line the density of all electrons was interpolated, and its least value found. That lies close to the bond critical point of an unbent bond. It is low where closed shells touch, and higher where electrons are shared. Its place divides the distance into two radii.

| Pair | Distance (Å) | In the cell | Least density (e/Å³) | First radius (Å) | Second radius (Å) |
| --- | --- | --- | --- | --- | --- |
| B1–O4 | 1.334 | 2 | 1.588 | 0.44 | 0.89 |
| B2–O3 | 1.356 | 2 | 1.503 | 0.45 | 0.91 |
| B2–O6 | 1.371 | 2 | 1.408 | 0.45 | 0.92 |
| B1–O6 | 1.387 | 2 | 1.339 | 0.46 | 0.93 |
| B2–O5 | 1.397 | 2 | 1.294 | 0.46 | 0.94 |
| B1–O1 | 1.418 | 2 | 1.241 | 0.47 | 0.95 |
| Ga–O2 | 1.864 | 4 | 0.798 | 0.89 | 0.97 |
| Ga–O5 | 1.893 | 2 | 0.727 | 0.91 | 0.98 |
| Ga–O5 | 1.933 | 2 | 0.669 | 0.93 | 1.01 |
| Ga–O1 | 1.992 | 2 | 0.586 | 0.96 | 1.04 |
| Mg1–O2 | 2.025 | 2 | 0.319 | 0.87 | 1.15 |
| Mg2–O4 | 2.037 | 4 | 0.290 | 0.88 | 1.16 |
| Mg2–O3 | 2.057 | 2 | 0.285 | 0.88 | 1.17 |
| Mg1–O1 | 2.072 | 4 | 0.270 | 0.89 | 1.18 |
| Mg2–O2 | 2.145 | 2 | 0.221 | 0.92 | 1.22 |
| Mg2–O3 | 2.228 | 4 | 0.178 | 0.96 | 1.27 |

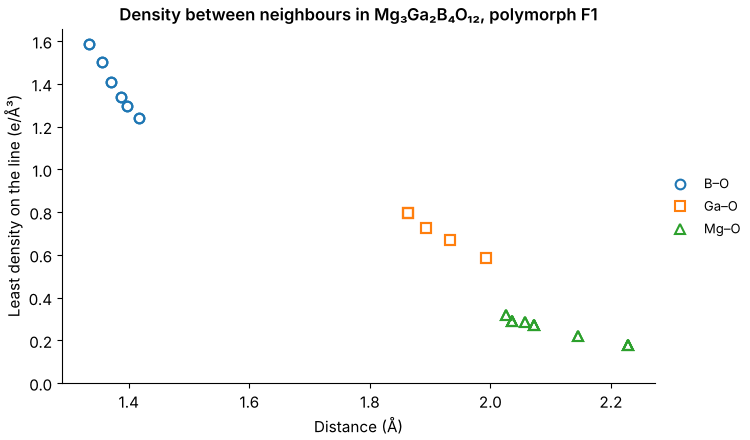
The least electron density on the straight line between each pair of neighbours, against their distance.

This is the density in e/Å³ along the densest contact of each pair of elements, against the share of the way from the first atom to the second.

| Share | B–O, 1.33 Å | Ga–O, 1.86 Å | Mg–O, 2.03 Å |
| --- | --- | --- | --- |
| 0.15 | 13.1 | 52 | 17.5 |
| 0.20 | 4.74 | 24.5 | 7.22 |
| 0.25 | 2.29 | 10.2 | 2.87 |
| 0.30 | 1.66 | 4.24 | 1.17 |
| 0.35 | 1.6 | 1.97 | 0.545 |
| 0.40 | 1.75 | 1.12 | 0.344 |
| 0.45 | 2 | 0.833 | 0.326 |
| 0.50 | 2.33 | 0.809 | 0.406 |
| 0.55 | 2.75 | 0.941 | 0.568 |
| 0.60 | 3.29 | 1.23 | 0.842 |
| 0.65 | 3.99 | 1.71 | 1.29 |
| 0.70 | 4.85 | 2.44 | 2.01 |
| 0.75 | 5.84 | 3.52 | 3.12 |
| 0.80 | 7.22 | 4.95 | 4.73 |
| 0.85 | 12.2 | 6.79 | 6.79 |

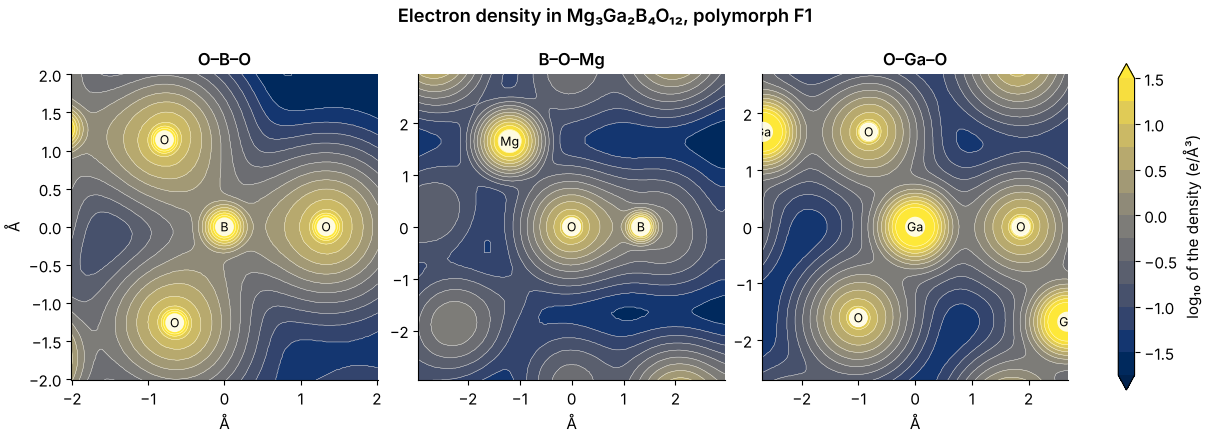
The density of all electrons in planes through O–B–O, B–O–Mg and O–Ga–O, with contours a quarter of a decade apart. Atoms within 0.35 Å of a plane are labelled.

The electron localisation function, ELF, is near 1 where electrons pair, 0.5 in a uniform gas, and near 0 between closed shells. It was found from the smooth valence orbitals on a grid of 20×48×56 points, so it is only qualitative near a nucleus, and means nothing inside the cores. These are its values along the same lines.

| Share | B–O | Ga–O | Mg–O |
| --- | --- | --- | --- |
| 0.25 | 0.50 | 0.04 | 0.06 |
| 0.30 | 0.71 | 0.10 | 0.18 |
| 0.35 | 0.82 | 0.16 | 0.36 |
| 0.40 | 0.86 | 0.17 | 0.54 |
| 0.45 | 0.88 | 0.19 | 0.67 |
| 0.50 | 0.88 | 0.31 | 0.76 |
| 0.55 | 0.87 | 0.54 | 0.81 |
| 0.60 | 0.85 | 0.75 | 0.85 |
| 0.65 | 0.81 | 0.82 | 0.87 |
| 0.70 | 0.73 | 0.82 | 0.88 |
| 0.75 | 0.63 | 0.79 | 0.86 |

| Pair | Mean ELF where the density is least |
| --- | --- |
| B–O | 0.76 |
| Ga–O | 0.22 |
| Mg–O | 0.57 |

Only the outer shell of Mg and B counts in this ELF, which raises it beside those elements even where a bond is ionic. A high value there doesn't show covalent bonding.

Its maxima above 0.6 that lie over 0.45 Å from every nucleus mark bonding pairs, lone pairs, or the closed outer shell of an anion or a cation. One this close to a heavy atom can lie inside its core. In a void with almost no density the function is unreliable. Those over 0.5 Å beyond the nearest atom's covalent radius aren't listed. This is the highest beside each site.

| Nearest site | ELF | Fractional position | Distance (Å) | Next nearest | Its distance (Å) |
| --- | --- | --- | --- | --- | --- |
| O6 | 0.91 | 0.300 0.125 0.571 | 0.59 | B2 | 1.66 |
| O5 | 0.89 | 0.600 0.625 0.214 | 0.65 | B2 | 0.75 |
| O3 | 0.89 | 0.250 0.417 0.536 | 0.65 | Mg2 | 1.42 |
| B2 | 0.88 | 0.650 0.750 0.321 | 0.62 | O6 | 0.76 |
| O1 | 0.88 | 0.400 0.042 0.804 | 0.67 | B1 | 0.75 |
| O4 | 0.88 | 0.300 0.812 0.571 | 0.63 | B1 | 1.69 |
| O2 | 0.88 | 0.100 0.312 0.196 | 0.65 | Mg2 | 1.52 |

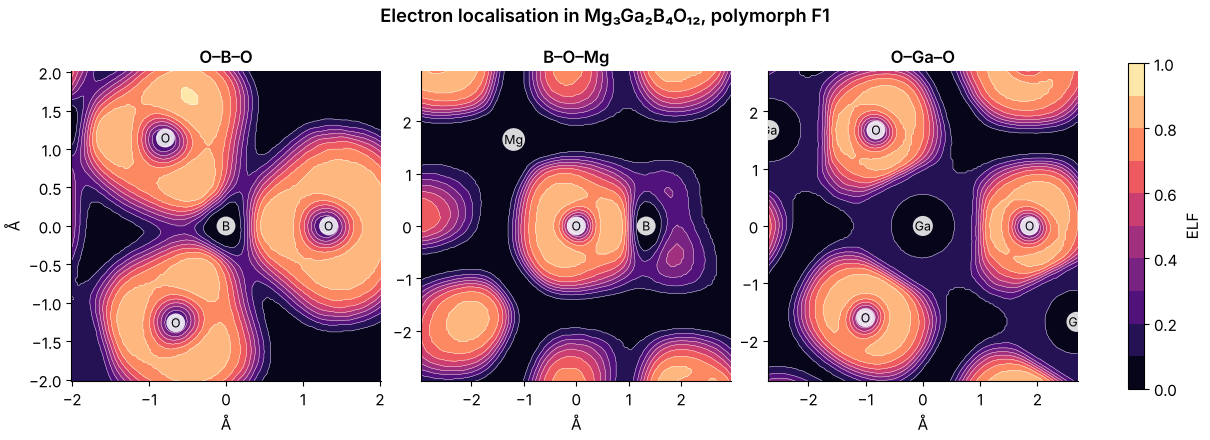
The electron localisation function of the valence electrons in planes through O–B–O, B–O–Mg and O–Ga–O. Atoms within 0.35 Å of a plane are labelled, and values inside their cores mean nothing. Any specks or ragged edges where the density is low are numerical noise.

VASP averages an electron's electrostatic energy in the smooth density over a small sphere round each nucleus. Between atoms of one element, a lower energy tends to bind the core electrons more tightly. It isn't a core level, which also feels exchange and correlation, and the true shape of the atom's own shells inside its sphere. So calculated core levels can split by more or less. These are VASP's values in eV, with the atoms in order of atomic number.

```
 average (electrostatic) potential at core
       1 -29.5481       2 -29.8220       3 -29.8223       4 -29.5480       5-120.0044
       6-119.8383       7-119.3373       8-118.6545       9-120.5683      10-120.5682
      11-119.9791      12-119.9795      13-119.8385      14-120.0045      15-118.6543
      16-119.3377      17 -38.7246      18 -38.3752      19 -38.3753      20-116.4394
      21-116.4395
```

| Site | Energy at the core (eV) | Below the element's mean (eV) | Madelung potential of the Bader charges (V) | Of the nominal charges (V) |
| --- | --- | --- | --- | --- |
| Mg1 | -38.725 | +0.23 | -18.26 | -22.30 |
| Mg2 | -38.375 | -0.12 | -21.83 | -27.30 |
| Ga | -116.439 | 0.00 | -22.10 | -31.90 |
| B1 | -29.548 | -0.14 | -34.39 | -43.26 |
| B2 | -29.822 | +0.14 | -34.39 | -43.18 |
| O1 | -120.004 | +0.27 | +24.32 | +31.09 |
| O2 | -119.838 | +0.11 | +18.57 | +26.90 |
| O3 | -119.338 | -0.39 | +21.50 | +25.46 |
| O4 | -118.654 | -1.08 | +21.41 | +25.56 |
| O5 | -120.568 | +0.84 | +23.16 | +32.65 |
| O6 | -119.979 | +0.25 | +25.41 | +31.38 |

The Madelung potentials are Ewald sums over point charges at the other nuclei. A higher one binds electrons more tightly, but it leaves out the atom's own charge and the shapes of its neighbours, so it need not follow small shifts. Their energy, E = ½ Σ qV, is -22.38 eV per atom with the Bader charges and -37.05 with the nominal ones.

## Thermal expansion and heat capacity of polymorph F1

The phonons here are calculated in the learned interatomic potential that was used for the structure search.

A harmonic crystal doesn't expand. A real one does because its frequencies change with strain, so that straining it can lower the phonons' free energy at the cost of some elastic energy. Two routes are taken. The first expands to first order about the static structure, which gives every direction. The second finds the least of the free energy over several volumes, which also gives the bulk modulus against temperature, but it keeps the static shape of the cell at each volume. Neither includes the change of frequency that the phonons' own amplitudes bring.

Polymorph F1's values are those of ordering F1-1 (C2/m, 21 atoms) alone. It stands for 100% of the weight at 300 K, which is its own and that of any other orderings that weren't calculated and are assigned to it. It is periodic, so disorder among the sites isn't included.

### Polymorph F1

The ordering (C2/m, 21 atoms) was taken from DFT and relaxed again in the learned potential, since phonons need a structure at rest in the forces that are used. Its volume went from 9.863 to 9.881 Å³ per atom, a change of 0.2%, and the furthest that an atom moved within the cell was 0.022 Å. The conventional cell is then a = 17.957, b = 3.173 and c = 7.639 Å, with α = 90.0°, β = 107.5° and γ = 90.0°.

The force constants come from moving each of the 21 atoms of the primitive cell by ±0.02 Å along three axes, in a supercell of 3318 atoms. On a mesh of 18×8×6 wave vectors, which avoids Γ, the frequencies reach 46.90 THz and average 16.57 THz. The lowest is 0.46 THz, so none is imaginary.

The mesh's modes are spread as follows, per atom of the crystal. Each mode is divided among the elements by their shares of its kinetic energy.

| Frequency (THz) | All | B | O | Mg | Ga |
| --- | --- | --- | --- | --- | --- |
| 0.00 to 1.56 | 0.0095 | 0.0007 | 0.0044 | 0.0014 | 0.0029 |
| 1.56 to 3.13 | 0.0549 | 0.0044 | 0.0295 | 0.0062 | 0.0149 |
| 3.13 to 4.69 | 0.1797 | 0.0144 | 0.0899 | 0.0161 | 0.0593 |
| 4.69 to 6.25 | 0.2417 | 0.0165 | 0.1329 | 0.0425 | 0.0499 |
| 6.25 to 7.82 | 0.2632 | 0.0155 | 0.1249 | 0.0789 | 0.0439 |
| 7.82 to 9.38 | 0.2446 | 0.0148 | 0.1293 | 0.0623 | 0.0381 |
| 9.38 to 10.94 | 0.1996 | 0.0123 | 0.1037 | 0.0640 | 0.0196 |
| 10.94 to 12.51 | 0.2369 | 0.0121 | 0.1236 | 0.0828 | 0.0184 |
| 12.51 to 14.07 | 0.1420 | 0.0057 | 0.0921 | 0.0368 | 0.0074 |
| 14.07 to 15.63 | 0.1540 | 0.0084 | 0.1209 | 0.0176 | 0.0071 |
| 15.63 to 17.20 | 0.1836 | 0.0174 | 0.1425 | 0.0127 | 0.0111 |
| 17.20 to 18.76 | 0.0427 | 0.0066 | 0.0322 | 0.0027 | 0.0011 |
| 18.76 to 20.32 | 0.0973 | 0.0119 | 0.0809 | 0.0005 | 0.0040 |
| 20.32 to 21.89 | 0.1636 | 0.0610 | 0.0969 | 0.0010 | 0.0046 |
| 21.89 to 23.45 | 0.1769 | 0.0651 | 0.1084 | 0.0013 | 0.0021 |
| 23.45 to 25.02 | 0.0384 | 0.0272 | 0.0107 | 0.0002 | 0.0002 |
| 25.02 to 26.58 | 0.0333 | 0.0028 | 0.0300 | 0.0002 | 0.0003 |
| 26.58 to 28.14 | 0.0619 | 0.0062 | 0.0549 | 0.0004 | 0.0004 |
| 28.14 to 29.71 | 0.0389 | 0.0059 | 0.0328 | 0.0001 | 0.0001 |
| 29.71 to 31.27 | 0.0563 | 0.0068 | 0.0494 | 0.0001 | 0.0001 |
| 34.40 to 35.96 | 0.0424 | 0.0245 | 0.0178 | 0.0001 | 0.0000 |
| 35.96 to 37.52 | 0.0876 | 0.0547 | 0.0326 | 0.0002 | 0.0001 |
| 37.52 to 39.09 | 0.0356 | 0.0239 | 0.0116 | 0.0001 | 0.0000 |
| 39.09 to 40.65 | 0.0568 | 0.0384 | 0.0182 | 0.0001 | 0.0000 |
| 40.65 to 42.21 | 0.0481 | 0.0329 | 0.0150 | 0.0002 | 0.0000 |
| 42.21 to 43.78 | 0.0747 | 0.0554 | 0.0193 | 0.0001 | 0.0000 |
| 43.78 to 45.34 | 0.0289 | 0.0211 | 0.0077 | 0.0000 | 0.0000 |
| 45.34 to 46.90 | 0.0068 | 0.0046 | 0.0022 | 0.0000 | 0.0000 |

#### Heat capacity and entropy

With x = hν/kT, a mode adds k·x²eˣ/(eˣ − 1)² to the heat capacity, k[x/(eˣ − 1) − ln(1 − e⁻ˣ)] to the entropy, and hν/2 + kT ln(1 − e⁻ˣ) to the free energy. These are averaged over the mesh, and given per atom. The mean square frequency is 399.65 THz², which corresponds to a Debye temperature of (h/k)·√(5⟨ν²⟩/3) = 1239 K.

| T (K) | Free energy (meV) | Energy (meV) | Entropy (k) | Cv (k) | Cv (J/(g K)) |
| --- | --- | --- | --- | --- | --- |
| 0 | 102.80 | 102.80 | 0.0000 | 0.0000 | 0.0000 |
| 30 | 102.79 | 102.82 | 0.0153 | 0.0424 | 0.0165 |
| 40 | 102.76 | 102.88 | 0.0339 | 0.0927 | 0.0362 |
| 50 | 102.72 | 102.99 | 0.0616 | 0.1608 | 0.0627 |
| 75 | 102.49 | 103.56 | 0.1656 | 0.3726 | 0.1454 |
| 100 | 101.99 | 104.61 | 0.3039 | 0.5994 | 0.2338 |
| 125 | 101.16 | 106.13 | 0.4612 | 0.8157 | 0.3182 |
| 150 | 99.99 | 108.11 | 0.6277 | 1.0138 | 0.3955 |
| 200 | 96.56 | 113.23 | 0.9675 | 1.3523 | 0.5275 |
| 250 | 91.67 | 119.66 | 1.2995 | 1.6228 | 0.6330 |
| 300 | 85.38 | 127.14 | 1.6152 | 1.8394 | 0.7175 |
| 350 | 77.77 | 135.45 | 1.9124 | 2.0144 | 0.7858 |
| 400 | 68.93 | 144.45 | 2.1910 | 2.1570 | 0.8414 |
| 450 | 58.92 | 154.00 | 2.4520 | 2.2740 | 0.8871 |
| 500 | 47.82 | 164.02 | 2.6968 | 2.3705 | 0.9247 |
| 600 | 22.62 | 185.12 | 3.1428 | 2.5176 | 0.9821 |
| 700 | −6.20 | 207.28 | 3.5391 | 2.6215 | 1.0226 |
| 800 | −38.25 | 230.21 | 3.8943 | 2.6967 | 1.0520 |
| 900 | −73.22 | 253.70 | 4.2153 | 2.7523 | 1.0737 |
| 1000 | −110.82 | 277.61 | 4.5076 | 2.7944 | 1.0901 |

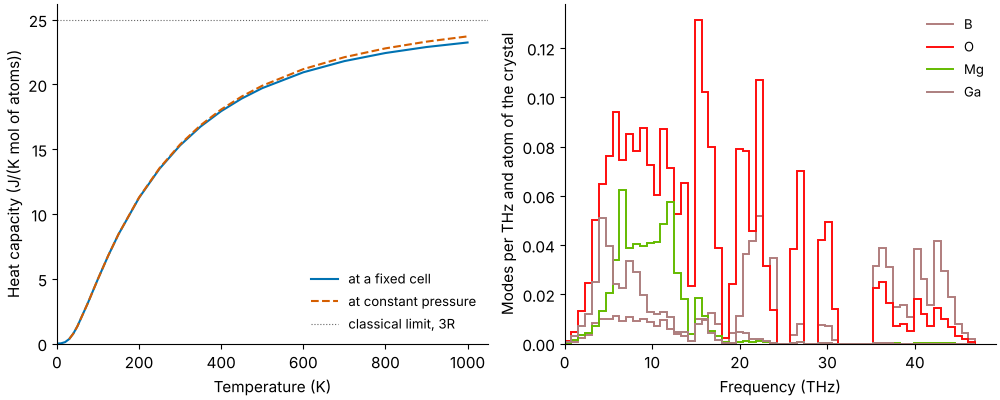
The lattice's heat capacity in F1 (left), and the density of the phonons from which it comes, divided among the elements by their shares of each mode's kinetic energy (right).

#### Stiffness

The cell was strained by ±0.6% in each of the six Voigt directions, with shears as engineering strains, and its atoms were relaxed each time. x, y and z are the Cartesian axes in which the conventional cell's unit vectors are a = (1.000, 0.000, 0.000), b = (0.000, 1.000, 0.000), c = (−0.301, 0.000, 0.954). Stresses are in GPa, and positive in tension.

| Strain | xx | yy | zz | yz | xz | xy | Energy (meV/atom) | Largest shift (Å) |
| --- | --- | --- | --- | --- | --- | --- | --- | --- |
| +xx | 1.581 | 0.288 | 0.396 | 0.000 | −0.122 | 0.000 | 0.295 | 0.013 |
| −xx | −1.671 | −0.312 | −0.407 | 0.000 | 0.111 | 0.000 | 0.307 | 0.013 |
| +yy | 0.295 | 1.074 | 0.356 | 0.000 | −0.061 | 0.000 | 0.200 | 0.005 |
| −yy | −0.305 | −1.113 | −0.370 | 0.000 | 0.066 | 0.000 | 0.205 | 0.006 |
| +zz | 0.396 | 0.348 | 2.024 | 0.000 | −0.203 | 0.000 | 0.377 | 0.015 |
| −zz | −0.408 | −0.379 | −2.118 | 0.000 | 0.221 | 0.000 | 0.389 | 0.015 |
| +yz | 0.017 | 0.010 | 0.008 | 0.027 | 0.003 | 0.022 | 0.005 | 0.035 |
| −yz | 0.017 | 0.010 | 0.008 | −0.027 | 0.003 | −0.022 | 0.005 | 0.035 |
| +xz | −0.118 | −0.066 | −0.215 | 0.000 | 0.482 | 0.000 | 0.090 | 0.008 |
| −xz | 0.115 | 0.061 | 0.208 | 0.000 | −0.493 | 0.000 | 0.091 | 0.008 |
| +xy | 0.002 | 0.002 | 0.000 | 0.021 | −0.002 | 0.074 | 0.014 | 0.013 |
| −xy | 0.002 | 0.002 | 0.000 | −0.021 | −0.002 | −0.074 | 0.014 | 0.013 |

Each column of the stiffness is the difference between two such stresses over 0.012. So C₁₁ = (1.581 − (−1.671))/0.012 = 271.0 GPa. Making the matrix symmetric and giving it the relaxed structure's symmetry changes no entry by more than 0.1 GPa.

| C (GPa) | xx | yy | zz | yz | xz | xy |
| --- | --- | --- | --- | --- | --- | --- |
| xx | 271.0 | 50.0 | 67.0 | 0.0 | −19.4 | 0.0 |
| yy | 50.0 | 182.3 | 60.5 | 0.0 | −10.6 | 0.0 |
| zz | 67.0 | 60.5 | 345.2 | 0.0 | −35.3 | 0.0 |
| yz | 0.0 | 0.0 | 0.0 | 4.5 | 0.0 | 3.7 |
| xz | −19.4 | −10.6 | −35.3 | 0.0 | 81.2 | 0.0 |
| xy | 0.0 | 0.0 | 0.0 | 3.7 | 0.0 | 12.3 |

Its least eigenvalue is 3.1 GPa, so it resists every strain. Its inverse is the compliance S, and one over the sum of S's upper left nine entries is the static bulk modulus under even pressure, 114.8 GPa.

#### Grüneisen parameters

The force constants were calculated again in each of the twelve strained cells. A mode with eigenvector e and angular frequency ω then has γᵢ = −⟨e|∂D/∂εᵢ|e⟩/(2ω²) = −∂ln ω/∂εᵢ, where D is the dynamical matrix, and its volume parameter is the mean of γ along x, y and z. The optical modes at Γ are these. Each tensor is given the relaxed structure's symmetry, since a supercell can have less. Modes within 0.005 THz share their mean. No separate long-range electric term is added to the phonons, so the splitting of longitudinal from transverse optical modes is missing at Γ and rough near it.

| Mode | THz | Mostly | γ xx | γ yy | γ zz | γ volume |
| --- | --- | --- | --- | --- | --- | --- |
| 4 | 1.87 | O 72% | −4.38 | −4.70 | −6.42 | −5.17 |
| 5 | 2.71 | O 78% | −11.95 | −6.54 | −5.40 | −7.96 |
| 6 | 3.25 | O 80% | 1.41 | −1.41 | −1.80 | −0.60 |
| 7 | 3.88 | O 53% | 0.33 | 2.42 | 5.21 | 2.65 |
| 8 | 4.60 | O 53% | 1.27 | 0.27 | 0.15 | 0.56 |
| 9 | 4.71 | Ga 53% | 0.50 | 0.86 | 2.36 | 1.24 |
| 10 | 4.80 | Ga 66% | 0.58 | 0.48 | 1.22 | 0.76 |
| 11 | 5.08 | O 85% | −0.08 | 2.27 | 4.43 | 2.21 |
| 12 | 5.14 | O 43% | 0.45 | 0.71 | −0.52 | 0.22 |
| 13 | 5.26 | O 50% | 1.63 | 0.79 | 0.32 | 0.91 |
| 14 | 5.51 | O 87% | −2.98 | −0.74 | 1.30 | −0.81 |
| 15 | 6.35 | Mg 58% | −0.02 | 0.95 | 1.61 | 0.85 |
| 16 | 7.08 | O 88% | 1.18 | 0.59 | 1.88 | 1.22 |
| 17 | 7.16 | O 41% | −0.40 | −0.81 | 0.47 | −0.25 |
| 18 | 7.68 | O 42% | 0.15 | 0.64 | 1.21 | 0.67 |
| 19 | 8.58 | O 86% | 0.87 | 1.67 | 0.53 | 1.02 |
| 20 | 8.71 | O 48% | 1.66 | 0.59 | 1.23 | 1.16 |
| 21 | 8.82 | Mg 57% | 3.96 | 0.58 | 0.30 | 1.61 |
| 22 | 9.18 | O 75% | 1.15 | 0.48 | 0.90 | 0.84 |
| 23 | 9.23 | Mg 56% | 3.31 | 1.87 | 3.00 | 2.73 |
| 24 | 10.28 | O 49% | 1.18 | 0.88 | 1.07 | 1.05 |
| 25 | 10.75 | Mg 50% | 0.98 | 1.72 | 3.06 | 1.92 |
| 26 | 10.95 | O 50% | 0.57 | 2.57 | 3.82 | 2.32 |
| 27 | 11.08 | O 53% | 0.43 | 2.51 | 4.05 | 2.33 |
| 28 | 11.10 | O 63% | 1.15 | 0.82 | 1.54 | 1.17 |
| 29 | 11.56 | Mg 50% | 1.95 | 0.39 | 1.13 | 1.16 |
| 30 | 11.83 | Mg 57% | 1.88 | 2.48 | 1.01 | 1.79 |
| 31 | 12.47 | Mg 49% | 1.46 | 0.92 | 0.56 | 0.98 |
| 32 | 12.90 | O 87% | 2.16 | 0.54 | 1.07 | 1.26 |
| 33 | 13.74 | O 68% | 2.83 | 0.91 | 0.67 | 1.47 |
| 34 | 13.77 | O 87% | 0.99 | 0.34 | 1.89 | 1.08 |
| 35 | 15.43 | O 69% | 0.05 | 0.49 | 3.30 | 1.28 |
| 36 | 15.48 | O 78% | 1.33 | 1.30 | 0.47 | 1.03 |
| 37 | 15.55 | O 73% | 0.37 | 0.88 | 1.13 | 0.79 |
| 38 | 16.74 | O 84% | 0.70 | 0.92 | 0.98 | 0.87 |
| 39 | 16.87 | O 86% | 0.74 | 1.11 | 0.71 | 0.85 |
| 40 | 17.38 | O 72% | 0.45 | 0.73 | 1.23 | 0.80 |
| 41 | 17.68 | O 76% | 0.38 | 0.43 | 0.78 | 0.53 |
| 42 | 19.86 | O 86% | 0.96 | 1.35 | 0.80 | 1.04 |
| 43 | 19.91 | O 85% | 0.97 | 1.33 | 0.81 | 1.04 |
| 44 | 20.10 | O 84% | 0.50 | 0.21 | 0.31 | 0.34 |
| 45 | 20.42 | B 79% | −0.20 | −0.23 | −0.01 | −0.14 |
| 46 | 20.45 | B 79% | −0.19 | −0.22 | −0.02 | −0.14 |
| 47 | 20.55 | O 83% | 0.54 | 0.25 | 0.30 | 0.36 |
| 48 | 21.52 | B 77% | −0.01 | −0.33 | −0.03 | −0.13 |
| 49 | 21.52 | B 77% | −0.01 | −0.33 | −0.03 | −0.13 |
| 50 | 22.32 | O 96% | 0.61 | 0.20 | 0.74 | 0.52 |
| 51 | 22.67 | O 94% | 0.57 | 0.25 | 0.81 | 0.54 |
| 52 | 26.94 | O 89% | 0.80 | 0.27 | 0.67 | 0.58 |
| 53 | 26.95 | O 89% | 0.65 | 0.22 | 0.67 | 0.51 |
| 54 | 29.36 | O 84% | 0.79 | 0.17 | 0.43 | 0.46 |
| 55 | 30.72 | O 91% | 0.92 | 0.17 | 0.46 | 0.52 |
| 56 | 36.01 | B 60% | 0.30 | 0.21 | 0.71 | 0.41 |
| 57 | 36.96 | B 73% | 1.01 | 0.09 | 0.60 | 0.56 |
| 58 | 37.25 | B 58% | 0.45 | 0.20 | 0.75 | 0.47 |
| 59 | 40.76 | B 69% | 0.80 | 0.16 | 0.61 | 0.52 |
| 60 | 40.97 | B 69% | 0.60 | 0.30 | 0.95 | 0.62 |
| 61 | 41.29 | B 68% | 0.63 | 0.35 | 0.89 | 0.62 |
| 62 | 44.40 | B 75% | 0.54 | 0.40 | 0.91 | 0.62 |
| 63 | 44.91 | B 73% | 0.59 | 0.29 | 0.92 | 0.60 |

Over the whole mesh, with the branches numbered by frequency at each wave vector:

| Branch | Range (THz) | Mean γ | Its standard deviation | Heat capacity at 300 K (k) | Mostly |
| --- | --- | --- | --- | --- | --- |
| 1 | 0.46 to 4.19 | −1.74 | 6.36 | 0.980 | Ga 41% |
| 2 | 0.61 to 4.66 | 0.28 | 0.82 | 0.975 | O 43% |
| 3 | 0.96 to 4.99 | −0.08 | 1.16 | 0.967 | O 49% |
| 4 | 1.93 to 5.52 | −0.31 | 1.41 | 0.961 | O 53% |
| 5 | 2.76 to 5.69 | 0.01 | 1.43 | 0.956 | O 68% |
| 6 | 3.20 to 5.81 | 0.24 | 0.81 | 0.952 | O 67% |
| 7 | 3.75 to 6.39 | −0.01 | 0.87 | 0.946 | O 61% |
| 8 | 4.04 to 6.56 | 0.23 | 0.78 | 0.940 | O 54% |
| 9 | 4.29 to 6.66 | 1.20 | 0.83 | 0.934 | O 43% |
| 10 | 4.66 to 6.77 | 1.50 | 0.79 | 0.927 | O 42% |
| 11 | 4.90 to 7.14 | 1.32 | 0.60 | 0.920 | O 43% |
| 12 | 5.18 to 7.40 | 1.47 | 0.66 | 0.913 | O 50% |
| 13 | 5.27 to 7.56 | 1.05 | 0.82 | 0.906 | O 50% |
| 14 | 5.50 to 8.01 | 1.10 | 0.63 | 0.899 | O 48% |
| 15 | 6.28 to 8.31 | 1.08 | 0.46 | 0.890 | O 52% |
| 16 | 6.87 to 8.51 | 1.28 | 0.35 | 0.882 | O 52% |
| 17 | 6.93 to 8.67 | 1.06 | 0.45 | 0.875 | O 54% |
| 18 | 7.10 to 8.88 | 1.15 | 0.37 | 0.868 | O 47% |
| 19 | 7.61 to 9.44 | 1.08 | 0.33 | 0.857 | O 48% |
| 20 | 8.44 to 9.66 | 1.16 | 0.29 | 0.845 | O 58% |
| 21 | 8.61 to 9.92 | 1.20 | 0.31 | 0.836 | O 58% |
| 22 | 8.90 to 10.20 | 1.23 | 0.25 | 0.824 | O 57% |
| 23 | 9.24 to 10.76 | 1.34 | 0.35 | 0.814 | O 51% |
| 24 | 9.71 to 11.05 | 1.24 | 0.31 | 0.799 | O 48% |
| 25 | 10.22 to 11.52 | 1.18 | 0.33 | 0.785 | O 52% |
| 26 | 10.63 to 11.75 | 1.40 | 0.34 | 0.776 | O 49% |
| 27 | 11.04 to 11.98 | 1.29 | 0.48 | 0.767 | O 59% |
| 28 | 11.14 to 12.23 | 1.50 | 0.27 | 0.754 | O 58% |
| 29 | 11.33 to 12.49 | 1.33 | 0.27 | 0.742 | O 49% |
| 30 | 11.79 to 12.70 | 1.33 | 0.28 | 0.735 | O 47% |
| 31 | 12.06 to 13.13 | 1.27 | 0.28 | 0.717 | O 47% |
| 32 | 12.91 to 13.60 | 1.37 | 0.09 | 0.696 | O 73% |
| 33 | 13.32 to 14.11 | 1.34 | 0.13 | 0.683 | O 72% |
| 34 | 13.81 to 15.12 | 1.08 | 0.17 | 0.642 | O 83% |
| 35 | 15.04 to 15.49 | 0.91 | 0.12 | 0.622 | O 80% |
| 36 | 15.33 to 15.84 | 1.09 | 0.14 | 0.613 | O 74% |
| 37 | 15.45 to 16.52 | 1.01 | 0.15 | 0.603 | O 76% |
| 38 | 15.72 to 16.80 | 1.06 | 0.15 | 0.589 | O 77% |
| 39 | 16.00 to 17.33 | 1.16 | 0.22 | 0.581 | O 76% |
| 40 | 16.24 to 17.79 | 0.71 | 0.06 | 0.563 | O 79% |
| 41 | 16.76 to 18.39 | 0.58 | 0.06 | 0.545 | O 77% |
| 42 | 19.04 to 20.02 | 0.55 | 0.21 | 0.468 | O 84% |
| 43 | 19.49 to 20.23 | 0.52 | 0.21 | 0.459 | O 82% |
| 44 | 20.13 to 21.01 | 0.68 | 0.26 | 0.430 | O 82% |
| 45 | 20.42 to 21.33 | 0.48 | 0.26 | 0.421 | O 71% |
| 46 | 20.45 to 22.47 | 0.15 | 0.27 | 0.402 | B 53% |
| 47 | 20.50 to 22.56 | 0.25 | 0.23 | 0.397 | O 55% |
| 48 | 21.53 to 22.74 | 0.17 | 0.26 | 0.381 | B 51% |
| 49 | 21.55 to 22.82 | 0.22 | 0.24 | 0.379 | O 52% |
| 50 | 22.28 to 23.83 | 0.20 | 0.24 | 0.360 | O 51% |
| 51 | 22.65 to 24.22 | 0.25 | 0.21 | 0.350 | O 52% |
| 52 | 26.17 to 26.94 | 0.57 | 0.01 | 0.267 | O 90% |
| 53 | 26.51 to 27.08 | 0.51 | 0.01 | 0.259 | O 89% |
| 54 | 29.20 to 29.91 | 0.47 | 0.01 | 0.202 | O 85% |
| 55 | 30.16 to 30.71 | 0.49 | 0.01 | 0.186 | O 88% |
| 56 | 35.23 to 36.58 | 0.45 | 0.02 | 0.108 | B 57% |
| 57 | 35.65 to 37.34 | 0.46 | 0.05 | 0.100 | B 60% |
| 58 | 36.37 to 40.26 | 0.56 | 0.06 | 0.092 | B 69% |
| 59 | 38.08 to 40.99 | 0.57 | 0.02 | 0.075 | B 66% |
| 60 | 40.03 to 42.38 | 0.66 | 0.02 | 0.062 | B 68% |
| 61 | 40.07 to 44.03 | 0.63 | 0.04 | 0.057 | B 70% |
| 62 | 42.25 to 44.78 | 0.62 | 0.01 | 0.047 | B 75% |
| 63 | 42.32 to 46.90 | 0.61 | 0.03 | 0.045 | B 72% |

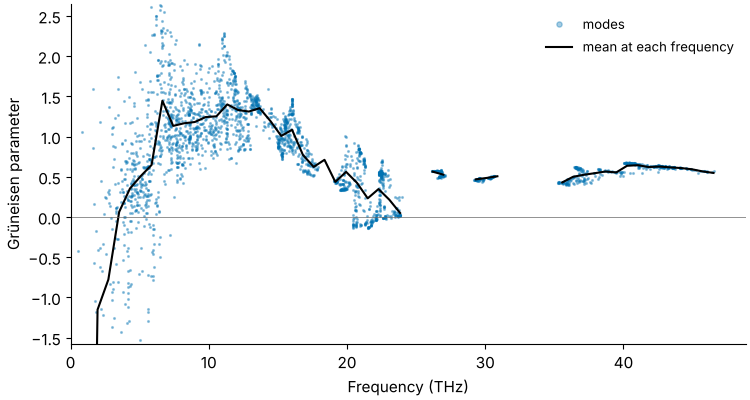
The volume Grüneisen parameters of 2,500 modes of F1 picked at random from the mesh, of which 28 lie outside the plot. A positive one softens as the crystal swells. Modes with a negative one hold 8.6% of the heat capacity at 300 K.

#### Expansion to first order

Warming at a fixed cell builds up a thermal pressure, positive in compression, whose slope with temperature is Σ c·γᵢ/V over the modes, where c is a mode's heat capacity. Letting the cell yield turns that into α = S·Σ c·γ/V. At 300 K, Cv = 1.8394 k per atom and V = 9.881 Å³ per atom, so Cv/V = 2.5700 MPa/K.

| Direction | γ, weighted by heat capacity | Thermal pressure's slope (MPa/K) | α (10⁻⁶/K) |
| --- | --- | --- | --- |
| xx | 0.544 | 1.397 | 2.18 |
| yy | 0.926 | 2.380 | 11.00 |
| zz | 0.956 | 2.457 | 5.27 |
| yz | 0.000 | 0.000 | 0.00 |
| xz | 0.021 | 0.055 | 4.93 |
| xy | 0.000 | 0.000 | 0.00 |

The first three add up to a volume coefficient of 18.4×10⁻⁶/K, and the shears are engineering strains. The tensor's principal values are 0.8, 6.6, 11.0×10⁻⁶/K. Zero-point motion alone swells the static cell by 0.93% in volume. The heat capacity at constant pressure adds T·V·α·C·α, which is 0.0091 k per atom at 300 K.

| T (K) | γ = αBV/Cv | α along a (10⁻⁶/K) | along b | along c | α volume | Volume over the static one (%) | Cp (J/(K mol of atoms)) |
| --- | --- | --- | --- | --- | --- | --- | --- |
| 30 | −1.905 | −0.64 | −0.17 | −0.15 | −0.98 | 0.928 | 0.353 |
| 40 | −0.778 | −0.79 | 0.07 | −0.18 | −0.88 | 0.927 | 0.771 |
| 50 | −0.234 | −0.91 | 0.51 | −0.16 | −0.46 | 0.926 | 1.337 |
| 75 | 0.356 | −0.98 | 2.10 | 0.12 | 1.62 | 0.928 | 3.099 |
| 100 | 0.596 | −0.73 | 3.82 | 0.59 | 4.35 | 0.935 | 4.986 |
| 125 | 0.715 | −0.32 | 5.38 | 1.11 | 7.10 | 0.949 | 6.788 |
| 150 | 0.777 | 0.13 | 6.71 | 1.60 | 9.58 | 0.970 | 8.441 |
| 200 | 0.824 | 0.96 | 8.73 | 2.43 | 13.56 | 1.029 | 11.272 |
| 250 | 0.830 | 1.64 | 10.08 | 3.07 | 16.40 | 1.104 | 13.543 |
| 300 | 0.824 | 2.18 | 11.00 | 3.58 | 18.45 | 1.191 | 15.369 |
| 350 | 0.814 | 2.61 | 11.63 | 3.98 | 19.97 | 1.287 | 16.851 |
| 400 | 0.805 | 2.96 | 12.08 | 4.31 | 21.13 | 1.390 | 18.064 |
| 450 | 0.796 | 3.25 | 12.41 | 4.59 | 22.04 | 1.498 | 19.065 |
| 500 | 0.789 | 3.50 | 12.66 | 4.82 | 22.76 | 1.610 | 19.897 |
| 600 | 0.777 | 3.86 | 12.99 | 5.18 | 23.81 | 1.844 | 21.177 |
| 700 | 0.769 | 4.13 | 13.19 | 5.44 | 24.53 | 2.085 | 22.098 |
| 800 | 0.763 | 4.32 | 13.33 | 5.63 | 25.04 | 2.333 | 22.780 |
| 900 | 0.758 | 4.46 | 13.43 | 5.77 | 25.41 | 2.586 | 23.299 |
| 1000 | 0.755 | 4.56 | 13.50 | 5.88 | 25.68 | 2.841 | 23.705 |

Under 30 K the mesh is too coarse for the few modes that count.

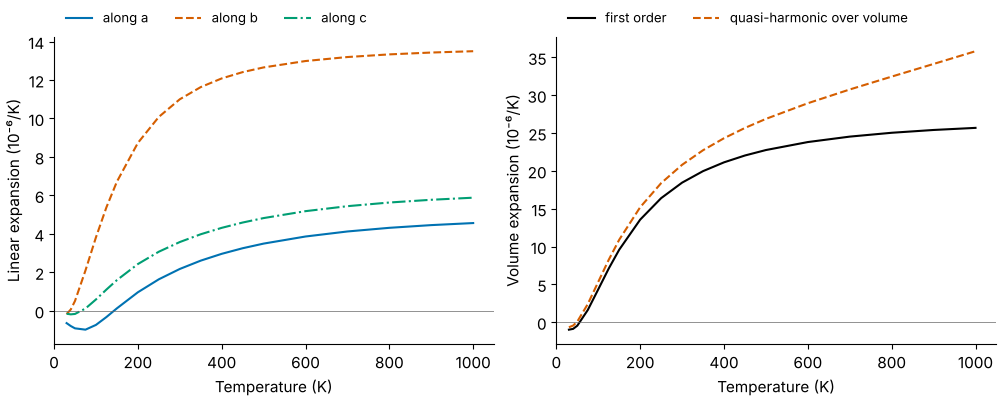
The coefficients of thermal expansion of F1, along the conventional cell's axes to first order (left) and of its volume (right). The quasi-harmonic curve ends where its least free energy leaves the volumes in the fit, or at 1,000 K.

#### The quasi-harmonic approximation over volume

At each of these volumes the cell's shape and the atoms were relaxed in the static potential, and the phonons were calculated again. Energies are in meV per atom, the static one being measured from the static minimum.

| Change (%) | Volume (Å³/atom) | Static energy | Static pressure (GPa) | Lowest mode (THz) | Mean (THz) | Phonons' free energy at 0 K | 300 K | 600 K | 900 K | In the fit |
| --- | --- | --- | --- | --- | --- | --- | --- | --- | --- | --- |
| −3.5 | 9.536 | 2.80 | 2.353 | 0.52 | 16.800 | 104.22 | 87.69 | 26.58 | −67.49 | no |
| −2.0 | 9.684 | 1.47 | 2.428 | 0.73i | 16.787 | 104.14 | 87.22 | 25.59 | −68.95 | no |
| −1.0 | 9.783 | 0.36 | 1.181 | 0.39 | 16.678 | 103.46 | 86.21 | 23.89 | −71.45 | yes |
| 0.0 | 9.881 | 0.00 | 0.000 | 0.45 | 16.571 | 102.80 | 85.38 | 22.62 | −73.22 | yes |
| 1.0 | 9.980 | 0.35 | −1.117 | 0.44 | 16.466 | 102.14 | 84.53 | 21.30 | −75.08 | yes |
| 2.0 | 10.079 | 1.36 | −2.172 | 0.43 | 16.363 | 101.51 | 83.68 | 19.96 | −76.96 | yes |
| 3.5 | 10.227 | 4.07 | −3.655 | 0.42 | 16.214 | 100.58 | 82.41 | 17.93 | −79.84 | yes |
| 5.0 | 10.376 | 8.09 | −5.020 | 0.37 | 16.066 | 99.67 | 81.09 | 15.80 | −82.87 | yes |
| 7.0 | 10.573 | 15.32 | −6.661 | 0.29 | 15.877 | 98.49 | 79.32 | 12.88 | −87.04 | yes |
| 9.5 | 10.820 | 27.00 | −8.450 | 0.80i | 15.652 | 97.10 | 77.23 | 9.54 | −91.70 | no |

Modes that are imaginary or under 0.1 THz are left out of the sums, and take their entropy with them. So the fit uses the longest run of volumes round the static one in which a real lowest mode keeps a third of its frequency, the share that is left out changes by under 0.05%, the cell relaxed, and the results lie on smooth curves.

The static energy is fitted by a third-order Birch–Murnaghan curve, which gives the calculated pressures within 0.01 GPa, and the phonons' free energy by a parabola, which misses it at 300 K by at most 0.008 meV per atom. Their sum F is least at the equilibrium volume. There B = V·∂²F/∂V², α = (∂s/∂V)/B with s the entropy, and Cp = Cv + T·V·B·α².

| T (K) | Volume (Å³/atom) | B (GPa) | α volume (10⁻⁶/K) | The same to first order | Cp (J/(K mol of atoms)) |
| --- | --- | --- | --- | --- | --- |
| 0 | 9.9737 | 112.0 | 0.0 | 0.0 | 0.000 |
| 50 | 9.9736 | 111.8 | 0.1 | −0.5 | 1.355 |
| 75 | 9.9737 | 111.6 | 2.4 | 1.6 | 3.148 |
| 100 | 9.9747 | 111.2 | 5.3 | 4.3 | 5.058 |
| 125 | 9.9765 | 110.8 | 8.3 | 7.1 | 6.874 |
| 150 | 9.9789 | 110.3 | 10.9 | 9.6 | 8.534 |
| 200 | 9.9854 | 109.4 | 15.2 | 13.6 | 11.369 |
| 250 | 9.9939 | 108.3 | 18.4 | 16.4 | 13.639 |
| 300 | 10.0036 | 107.2 | 20.8 | 18.4 | 15.464 |
| 350 | 10.0147 | 106.1 | 22.7 | 20.0 | 16.948 |
| 400 | 10.0263 | 105.0 | 24.3 | 21.1 | 18.164 |
| 450 | 10.0390 | 103.8 | 25.7 | 22.0 | 19.170 |
| 500 | 10.0522 | 102.6 | 26.9 | 22.8 | 20.008 |
| 600 | 10.0803 | 100.2 | 28.9 | 23.8 | 21.307 |
| 700 | 10.1103 | 97.8 | 30.8 | 24.5 | 22.254 |
| 800 | 10.1423 | 95.3 | 32.5 | 25.0 | 22.971 |
| 900 | 10.1763 | 92.7 | 34.1 | 25.4 | 23.535 |
| 1000 | 10.2119 | 90.1 | 35.8 | 25.7 | 23.997 |

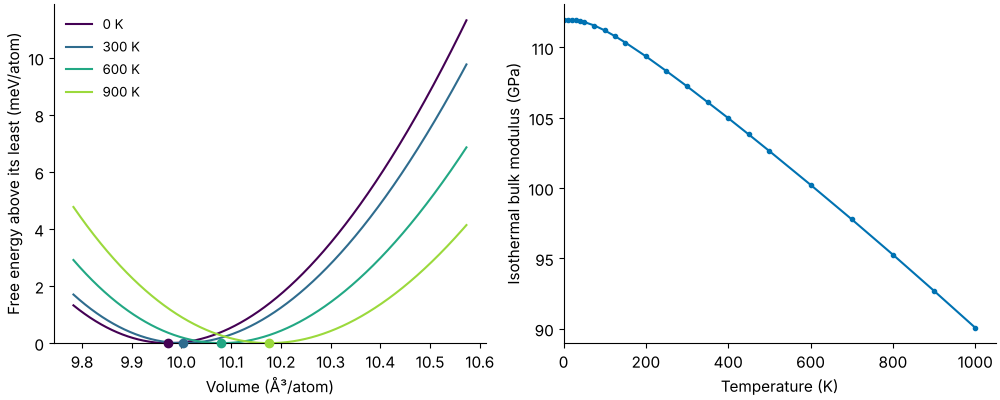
The fitted quasi-harmonic free energy of F1 against volume, each curve measured from its own lowest value, with a dot on each minimum that lies inside the range (left). The bulk modulus is the curvature at the minimum (right).

#### Error bars

The first-order calculation was repeated with a supercell of 1512 atoms, a mesh of 12×6×4 and strains of ±1.0%. Its lowest mode is 0.63 THz. At 300 K the two runs give the following.

| Run | α along a (10⁻⁶/K) | along b | along c | α volume | γ = αBV/Cv | Static B (GPa) | Cp (J/(K mol of atoms)) | Entropy (J/(K mol of atoms)) |
| --- | --- | --- | --- | --- | --- | --- | --- | --- |
| Main | 2.18 | 11.00 | 3.58 | 18.45 | 0.82 | 114.78 | 15.37 | 13.43 |
| Repeated | 2.30 | 11.09 | 3.59 | 18.68 | 0.83 | 114.83 | 15.37 | 13.43 |

The fit over volume was repeated without an outer volume.

| Fit | B (GPa) | α volume (10⁻⁶/K) |
| --- | --- | --- |
| All volumes | 107.24 | 20.80 |
| Without the smallest | 107.32 | 20.86 |
| Without the largest | 107.24 | 20.80 |

| Value | Source | Arithmetic | Change |
| --- | --- | --- | --- |
| Volume expansion, first order (10⁻⁶/K) | supercell, mesh and strain | 18.68 − 18.45 | 0.23 |
| Volume expansion, first order (10⁻⁶/K) | the two theories | 20.80 − 18.45 | 2.35 |
| Volume expansion, quasi-harmonic over volume (10⁻⁶/K) | the two theories | 18.45 − 20.80 | −2.35 |
| Volume expansion, quasi-harmonic over volume (10⁻⁶/K) | the fit's range | 20.86 − 20.80 | 0.06 |
| Grüneisen parameter, αBV/Cv | supercell, mesh and strain | 0.83 − 0.82 | 0.01 |
| Grüneisen parameter, αBV/Cv | the two theories | 2.35 × 0.0447, which is BV/Cv in 10⁶ K | 0.11 |
| Cp (J/(K mol of atoms)) | supercell, mesh and strain | 15.37 − 15.37 | 0.00 |
| Cp (J/(K mol of atoms)) | the expansion's bar | 2 × 2.36/18.45 × 0.08, which is Cp − Cv | 0.02 |
| Vibrational entropy (J/(K mol of atoms)) | supercell, mesh and strain | 13.43 − 13.43 | 0.00 |
| Static bulk modulus (GPa) | supercell, mesh and strain | 114.83 − 114.78 | 0.05 |
| Bulk modulus, quasi-harmonic over volume (GPa) | the fit's range | 107.32 − 107.24 | 0.08 |

A value's bar is the root of the sum of the squares of its changes, and at least one in the last place that is printed.

### The polymorph's values

| At 300 K | Value | Error bar | The bar covers |
| --- | --- | --- | --- |
| Volume expansion, first order (10⁻⁶/K) | 18.4 | ±2.4 | supercell, mesh and strain; the two theories |
| Volume expansion, quasi-harmonic over volume (10⁻⁶/K) | 20.8 | ±2.4 | the two theories; the fit's range |
| Grüneisen parameter, αBV/Cv | 0.82 | ±0.11 | supercell, mesh and strain; the two theories |
| Cp (J/(K mol of atoms)) | 15.37 | ±0.02 | supercell, mesh and strain; the expansion's bar |
| Vibrational entropy (J/(K mol of atoms)) | 13.43 | ±0.01 | supercell, mesh and strain |
| Static bulk modulus (GPa) | 114.8 | ±0.1 | supercell, mesh and strain |
| Bulk modulus, quasi-harmonic over volume (GPa) | 107.2 | ±0.1 | the fit's range |
| Cp (J/(g K)) | 0.721 | ±0.001 | supercell, mesh and strain; the expansion's bar |
| Debye temperature of the hot limit, from the mean square frequency (K) | 1239 | not calculated | nothing |

The linear expansion of F1 at 300 K, to first order and in 10⁻⁶/K, is:

| Run | Along a | Along b | Along c | Least principal value | Middle | Greatest |
| --- | --- | --- | --- | --- | --- | --- |
| Main | 2.2 | 11.0 | 3.6 | 0.8 | 6.6 | 11.0 |
| Repeated with other settings | 2.3 | 11.1 | 3.6 | 0.9 | 6.7 | 11.1 |

No bar covers anharmonicity beyond the quasi-harmonic level or the functional's error. No separate long-range electric term is added to the phonons, so the splitting of longitudinal from transverse optical modes is missing at Γ and rough near it. Values above room temperature assume that the phase survives.

## Thermal conductivity of the lattice of polymorph F1

The phonons here are calculated in the learned interatomic potential that was used for the structure search.

Phonons carry heat in two ways. Each mode travels as a particle until it is scattered, which gives κ = Σ c·v·v·τ/V from its heat capacity c, group velocity v and lifetime τ. Where branches lie closer together than their widths, heat also passes between them like a wave. That second part, the coherence, comes from the terms of the Green–Kubo formula that join two different branches at one wave vector, each weighted by a Lorentzian of their difference in frequency with the sum of their widths. It is negligible in simple crystals, but its share grows with temperature, and it can dominate in large or soft cells. Both need the modes' widths, and so the cubic part of the energy.

Polymorph F1's values are those of ordering F1-1 (C2/m, 21 atoms) alone. It stands for 100% of the weight at 300 K, which is its own and that of any other orderings that weren't calculated and are assigned to it. It is periodic, so disorder among the sites isn't included.

### Polymorph F1

The structure (21 atoms in the primitive cell) is at rest in the potential, and its harmonic constants come from a supercell of 3318 atoms.

#### How anharmonic it is

Six supercells were drawn at each temperature from the harmonic phonons' own distribution of displacements, with zero-point motion and without modes under 0.3 THz. The measure is the rms of the force that the harmonic constants miss, over the rms of the whole force. The test's supercell is smaller than the phonons', and has harmonic constants of its own. Perturbation theory is taken here to be rough where that passes 0.4.

| T (K) | All atoms | B | O | Mg | Ga |
| --- | --- | --- | --- | --- | --- |
| 100 | 0.191 | 0.189 | 0.193 | 0.197 | 0.173 |
| 300 | 0.234 | 0.228 | 0.240 | 0.239 | 0.224 |
| 600 | 0.286 | 0.234 | 0.311 | 0.346 | 0.260 |

#### Third-order force constants

Each atom of the primitive cell was moved by ±0.03 Å along each axis, together with each atom within 4.57 Å of it, in a supercell of 189 atoms. That took 31,356 supercells. From the force F on a third atom, Φ = −[F(+,+) − F(+,−) − F(−,+) + F(−,−)]/(4h²), where h is the step. The constants were kept for the 17,577 ordered sets of three atoms, the first in the primitive cell, that all lie within that range of one another. They should not depend on the order of the three, and averaging over the orders changed them by 0.23%. They should also sum to zero over any one atom, since moving the whole crystal costs nothing. The cut-off breaks that rule slightly, and restoring it changed them by 0.58%.

#### Widths

A mode decays into two others, or merges with one, at a rate given by the golden rule, and its width is that rate over 2π. The sum runs over a mesh of 312 wave vectors, of which 98 are distinct, with tetrahedra for the conservation of energy. Natural isotopes add a width that doesn't depend on temperature. Widths here are full widths in THz, and a lifetime is τ = 1/(2π × width). These are the optical modes at Γ. The rule fails for a mode that is wider than its frequency, and overstates the isotopes' width in a flat branch. No separate long-range electric term is added to the phonons, so the splitting of longitudinal from transverse optical modes is missing at Γ and rough near it.

| Mode | THz | Width at 100 K | 300 K | 600 K | From isotopes | Lifetime at 300 K (ps) |
| --- | --- | --- | --- | --- | --- | --- |
| 4 | 1.87 | 0.0042 | 0.0220 | 0.0473 | 0.0000 | 7.24 |
| 5 | 2.71 | 0.0174 | 0.0882 | 0.1906 | 0.0000 | 1.80 |
| 6 | 3.25 | 0.0065 | 0.0323 | 0.0701 | 0.0002 | 4.90 |
| 7 | 3.88 | 0.0282 | 0.1463 | 0.3142 | 0.0003 | 1.09 |
| 8 | 4.60 | 0.0117 | 0.0683 | 0.1510 | 0.0008 | 2.30 |
| 9 | 4.71 | 0.0214 | 0.1212 | 0.2716 | 0.0009 | 1.30 |
| 10 | 4.80 | 0.0157 | 0.0660 | 0.1420 | 0.0019 | 2.35 |
| 11 | 5.08 | 0.0312 | 0.1777 | 0.3877 | 0.0004 | 0.894 |
| 12 | 5.14 | 0.0064 | 0.0311 | 0.0689 | 0.0006 | 5.02 |
| 13 | 5.26 | 0.0108 | 0.0445 | 0.0960 | 0.0008 | 3.51 |
| 14 | 5.51 | 0.0293 | 0.1268 | 0.2689 | 0.0004 | 1.25 |
| 15 | 6.35 | 0.0297 | 0.1272 | 0.2771 | 0.0080 | 1.18 |
| 16 | 7.08 | 0.0245 | 0.1201 | 0.2652 | 0.0015 | 1.31 |
| 17 | 7.16 | 0.0128 | 0.0642 | 0.1415 | 0.0025 | 2.39 |
| 18 | 7.68 | 0.0092 | 0.0405 | 0.0899 | 0.0033 | 3.63 |
| 19 | 8.58 | 0.0228 | 0.1495 | 0.3461 | 0.0011 | 1.06 |
| 20 | 8.71 | 0.0194 | 0.0771 | 0.1676 | 0.0042 | 1.96 |
| 21 | 8.82 | 0.0341 | 0.1341 | 0.2891 | 0.0117 | 1.09 |
| 22 | 9.18 | 0.0415 | 0.1289 | 0.2723 | 0.0025 | 1.21 |
| 23 | 9.23 | 0.1134 | 0.3328 | 0.6802 | 0.0081 | 0.467 |
| 24 | 10.28 | 0.0340 | 0.1089 | 0.2295 | 0.0057 | 1.39 |
| 25 | 10.75 | 0.1806 | 0.4518 | 0.9155 | 0.0074 | 0.347 |
| 26 | 10.95 | 0.0481 | 0.1534 | 0.3274 | 0.0197 | 0.919 |
| 27 | 11.08 | 0.0549 | 0.1655 | 0.3481 | 0.0157 | 0.878 |
| 28 | 11.10 | 0.1143 | 0.2693 | 0.5411 | 0.0022 | 0.586 |
| 29 | 11.56 | 0.1125 | 0.2651 | 0.5254 | 0.0077 | 0.584 |
| 30 | 11.83 | 0.0637 | 0.2474 | 0.5665 | 0.0691 | 0.503 |
| 31 | 12.47 | 0.0614 | 0.1501 | 0.3006 | 0.0143 | 0.968 |
| 32 | 12.90 | 0.0596 | 0.2066 | 0.5068 | 0.0014 | 0.765 |
| 33 | 13.74 | 0.0823 | 0.2214 | 0.4851 | 0.0024 | 0.711 |
| 34 | 13.77 | 0.0604 | 0.1503 | 0.3165 | 0.0011 | 1.05 |
| 35 | 15.43 | 0.0922 | 0.1771 | 0.3357 | 0.0339 | 0.755 |
| 36 | 15.48 | 0.1127 | 0.2423 | 0.4757 | 0.0094 | 0.632 |
| 37 | 15.55 | 0.1458 | 0.3004 | 0.5895 | 0.0405 | 0.467 |
| 38 | 16.74 | 0.1118 | 0.2075 | 0.3969 | 0.0040 | 0.752 |
| 39 | 16.87 | 0.1347 | 0.2734 | 0.5560 | 0.0034 | 0.575 |
| 40 | 17.38 | 0.1165 | 0.2116 | 0.3987 | 0.0069 | 0.728 |
| 41 | 17.68 | 0.1589 | 0.2834 | 0.5340 | 0.0048 | 0.552 |
| 42 | 19.86 | 0.1091 | 0.1990 | 0.3712 | 0.0250 | 0.711 |
| 43 | 19.91 | 0.0877 | 0.1625 | 0.3038 | 0.0217 | 0.864 |
| 44 | 20.10 | 0.0697 | 0.1259 | 0.2457 | 0.0040 | 1.23 |
| 45 | 20.42 | 0.0253 | 0.0545 | 0.1095 | 0.3136 | 0.432 |
| 46 | 20.45 | 0.0252 | 0.0499 | 0.0973 | 0.4588 | 0.313 |
| 47 | 20.55 | 0.0839 | 0.1551 | 0.3039 | 0.0040 | 1.00 |
| 48 | 21.52 | 0.0742 | 0.1282 | 0.2528 | 0.2249 | 0.451 |
| 49 | 21.52 | 0.0651 | 0.1147 | 0.2272 | 0.2489 | 0.438 |
| 50 | 22.32 | 0.1679 | 0.2985 | 0.5667 | 0.0267 | 0.489 |
| 51 | 22.67 | 0.1559 | 0.2580 | 0.4822 | 0.0025 | 0.611 |
| 52 | 26.94 | 0.7269 | 0.9679 | 1.6175 | 0.0131 | 0.162 |
| 53 | 26.95 | 0.2683 | 0.3925 | 0.7005 | 0.0196 | 0.386 |
| 54 | 29.36 | 0.1371 | 0.2733 | 0.5576 | 0.0242 | 0.535 |
| 55 | 30.72 | 0.3130 | 0.4315 | 0.7407 | 0.0000 | 0.369 |
| 56 | 36.01 | 0.1906 | 0.2434 | 0.3849 | 0.6639 | 0.175 |
| 57 | 36.96 | 0.1862 | 0.2680 | 0.4438 | 0.5531 | 0.194 |
| 58 | 37.25 | 0.1168 | 0.1581 | 0.2563 | 0.1790 | 0.472 |
| 59 | 40.76 | 0.1140 | 0.1543 | 0.2433 | 0.1075 | 0.608 |
| 60 | 40.97 | 0.1520 | 0.1936 | 0.2965 | 0.4190 | 0.260 |
| 61 | 41.29 | 0.0743 | 0.0966 | 0.1492 | 0.2381 | 0.475 |
| 62 | 44.40 | 0.1328 | 0.1597 | 0.2325 | 0.3391 | 0.319 |
| 63 | 44.91 | 0.2161 | 0.2656 | 0.3918 | 0.1139 | 0.419 |

Over the whole mesh at 300 K, with the branches numbered by frequency and the means weighted by heat capacity:

| Branch | Mean THz | Heat capacity (kJ/(m³ K)) | Mean speed (km/s) | Mean width (THz) | Particle conductivity (mW/(m K)) |
| --- | --- | --- | --- | --- | --- |
| 1 | 2.86 | 65.0 | 2.762 | 0.0351 | 1253.4 |
| 2 | 3.31 | 64.7 | 2.622 | 0.0384 | 1536.6 |
| 3 | 3.87 | 64.1 | 2.126 | 0.0487 | 569.0 |
| 4 | 4.20 | 64.0 | 2.244 | 0.0524 | 561.7 |
| 5 | 4.52 | 63.6 | 1.805 | 0.0578 | 265.4 |
| 6 | 4.72 | 63.4 | 1.632 | 0.0602 | 202.3 |
| 7 | 5.05 | 62.9 | 1.814 | 0.0904 | 178.0 |
| 8 | 5.35 | 62.5 | 1.750 | 0.0863 | 172.1 |
| 9 | 5.64 | 62.1 | 1.773 | 0.1005 | 162.5 |
| 10 | 5.94 | 61.7 | 1.515 | 0.1196 | 98.2 |
| 11 | 6.26 | 61.2 | 1.618 | 0.1133 | 124.8 |
| 12 | 6.55 | 60.7 | 1.737 | 0.1219 | 107.2 |
| 13 | 6.81 | 60.3 | 1.667 | 0.1201 | 98.6 |
| 14 | 7.08 | 59.8 | 1.745 | 0.1195 | 103.5 |
| 15 | 7.41 | 59.2 | 1.529 | 0.1261 | 78.2 |
| 16 | 7.71 | 58.7 | 1.361 | 0.1379 | 55.0 |
| 17 | 7.96 | 58.2 | 1.337 | 0.1305 | 63.9 |
| 18 | 8.18 | 57.8 | 1.328 | 0.1335 | 72.2 |
| 19 | 8.54 | 57.0 | 1.628 | 0.1355 | 84.7 |
| 20 | 8.97 | 56.2 | 1.254 | 0.1488 | 44.9 |
| 21 | 9.24 | 55.6 | 1.200 | 0.1536 | 39.4 |
| 22 | 9.62 | 54.8 | 1.120 | 0.1682 | 41.0 |
| 23 | 9.90 | 54.2 | 1.323 | 0.1823 | 42.2 |
| 24 | 10.36 | 53.2 | 1.553 | 0.2013 | 52.8 |
| 25 | 10.76 | 52.3 | 1.359 | 0.2079 | 36.3 |
| 26 | 11.04 | 51.6 | 1.045 | 0.2124 | 19.4 |
| 27 | 11.30 | 51.0 | 0.760 | 0.2013 | 16.5 |
| 28 | 11.65 | 50.2 | 0.872 | 0.1979 | 14.5 |
| 29 | 11.99 | 49.4 | 0.837 | 0.2148 | 11.1 |
| 30 | 12.19 | 48.9 | 0.876 | 0.2294 | 13.0 |
| 31 | 12.70 | 47.7 | 1.170 | 0.2367 | 21.0 |
| 32 | 13.26 | 46.3 | 0.878 | 0.2761 | 9.4 |
| 33 | 13.63 | 45.4 | 0.863 | 0.2573 | 12.3 |
| 34 | 14.73 | 42.7 | 0.911 | 0.2563 | 12.6 |
| 35 | 15.27 | 41.4 | 0.493 | 0.2929 | 3.0 |
| 36 | 15.50 | 40.8 | 0.485 | 0.2681 | 2.7 |
| 37 | 15.79 | 40.1 | 0.865 | 0.2668 | 9.6 |
| 38 | 16.15 | 39.2 | 0.870 | 0.2598 | 7.9 |
| 39 | 16.39 | 38.6 | 0.950 | 0.2611 | 12.0 |
| 40 | 16.89 | 37.4 | 0.999 | 0.2755 | 8.6 |
| 41 | 17.37 | 36.3 | 0.927 | 0.3002 | 7.3 |
| 42 | 19.57 | 31.1 | 0.763 | 0.1817 | 6.5 |
| 43 | 19.86 | 30.5 | 0.580 | 0.1731 | 3.9 |
| 44 | 20.72 | 28.6 | 0.592 | 0.2216 | 3.9 |
| 45 | 21.00 | 28.0 | 0.591 | 0.2444 | 4.0 |
| 46 | 21.57 | 26.8 | 1.274 | 0.2595 | 13.3 |
| 47 | 21.72 | 26.4 | 1.284 | 0.2462 | 13.3 |
| 48 | 22.26 | 25.4 | 0.855 | 0.5511 | 4.3 |
| 49 | 22.35 | 25.2 | 0.822 | 0.4043 | 6.4 |
| 50 | 22.96 | 24.0 | 0.995 | 0.5633 | 6.0 |
| 51 | 23.32 | 23.3 | 1.045 | 0.4600 | 7.2 |
| 52 | 26.47 | 17.8 | 0.499 | 0.5459 | 0.5 |
| 53 | 26.81 | 17.3 | 0.414 | 0.5723 | 0.3 |
| 54 | 29.51 | 13.4 | 0.725 | 0.2903 | 1.7 |
| 55 | 30.40 | 12.3 | 0.466 | 0.4349 | 0.4 |
| 56 | 35.75 | 7.2 | 0.979 | 0.7578 | 0.7 |
| 57 | 36.46 | 6.7 | 1.083 | 0.7294 | 0.9 |
| 58 | 37.19 | 6.1 | 2.319 | 0.7303 | 7.2 |
| 59 | 39.09 | 5.0 | 1.663 | 0.6431 | 1.6 |
| 60 | 40.85 | 4.1 | 1.651 | 0.5274 | 1.7 |
| 61 | 41.50 | 3.8 | 3.212 | 0.5506 | 6.3 |
| 62 | 43.23 | 3.2 | 1.534 | 0.7199 | 0.7 |
| 63 | 43.72 | 3.0 | 2.507 | 0.6432 | 3.7 |

The heat capacity comes to 2.57 MJ/(m³ K), and the last column to 6.32 W/(m K). The mean mode moves at 1.35 km/s and has a width of 0.19 THz, against a mean spacing between branches of 46.90/63 = 0.74 THz. Weighted by the particle conductivity, the median speed is 3.35 km/s, the median lifetime 3.7 ps and the median mean free path 13 nm.

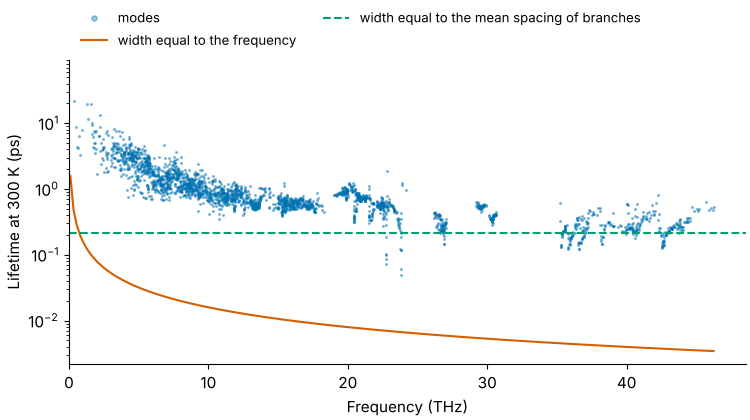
The lifetimes at 300 K of 2,500 modes of F1, picked at random from the mesh's distinct wave vectors. Modes below the dashed line overlap their neighbours, as do some above it where branches crowd. Below the solid line a mode would hardly oscillate, and none of those drawn lies there.

#### The conductivity

Conductivities are in W/(m K). x, y and z are the Cartesian axes in which the conventional cell's unit vectors are a = (1.000, 0.000, 0.000), b = (0.000, 1.000, 0.000), c = (−0.301, 0.000, 0.954).

| T (K) | xx | yy | zz | yz | xz | xy | Mean as particles | Mean between branches | Mean in total | Width ÷ frequency, capped at 100%, mean by heat capacity |
| --- | --- | --- | --- | --- | --- | --- | --- | --- | --- | --- |
| 50 | 30.227 | 107.429 | 39.506 | 0.000 | −8.004 | 0.000 | 59.042 | 0.012 | 59.054 | 0.1% |
| 100 | 10.720 | 41.896 | 16.593 | 0.000 | −3.554 | 0.000 | 22.969 | 0.101 | 23.070 | 0.4% |
| 150 | 6.333 | 25.046 | 10.441 | 0.000 | −2.063 | 0.000 | 13.721 | 0.219 | 13.940 | 0.7% |
| 200 | 4.616 | 17.947 | 7.796 | 0.000 | −1.446 | 0.000 | 9.797 | 0.323 | 10.120 | 1.0% |
| 300 | 3.184 | 11.744 | 5.460 | 0.000 | −0.927 | 0.000 | 6.319 | 0.477 | 6.796 | 1.5% |
| 400 | 2.576 | 8.952 | 4.436 | 0.000 | −0.701 | 0.000 | 4.736 | 0.585 | 5.322 | 2.0% |
| 500 | 2.249 | 7.357 | 3.880 | 0.000 | −0.575 | 0.000 | 3.830 | 0.665 | 4.495 | 2.5% |
| 600 | 2.047 | 6.314 | 3.530 | 0.000 | −0.495 | 0.000 | 3.237 | 0.726 | 3.964 | 2.9% |
| 750 | 1.856 | 5.272 | 3.192 | 0.000 | −0.417 | 0.000 | 2.644 | 0.796 | 3.440 | 3.6% |
| 900 | 1.736 | 4.568 | 2.968 | 0.000 | −0.367 | 0.000 | 2.243 | 0.848 | 3.091 | 4.3% |

At 300 K the principal values are 2.85, 5.79 and 11.7, and the terms between branches give 7% of the mean. From 300 to 600 K the mean goes as T to the power −0.78, where particles with a classical heat capacity would give −1. The value at 50 K hangs on few modes, and is the least sure.

With the heat capacity C, the mean conductivity gives the diffusivity κ/C, which sets how fast a change of temperature spreads, and the effusivity √(κC), which sets how much heat a surface takes up.

| T (K) | κ (W/(m K)) | C (MJ/(m³ K)) | Diffusivity (mm²/s) | Effusivity (W √s/(m² K)) |
| --- | --- | --- | --- | --- |
| 100 | 23.1 | 0.837 | 27.6 | 4390 |
| 300 | 6.80 | 2.57 | 2.64 | 4180 |
| 600 | 3.96 | 3.52 | 1.13 | 3730 |

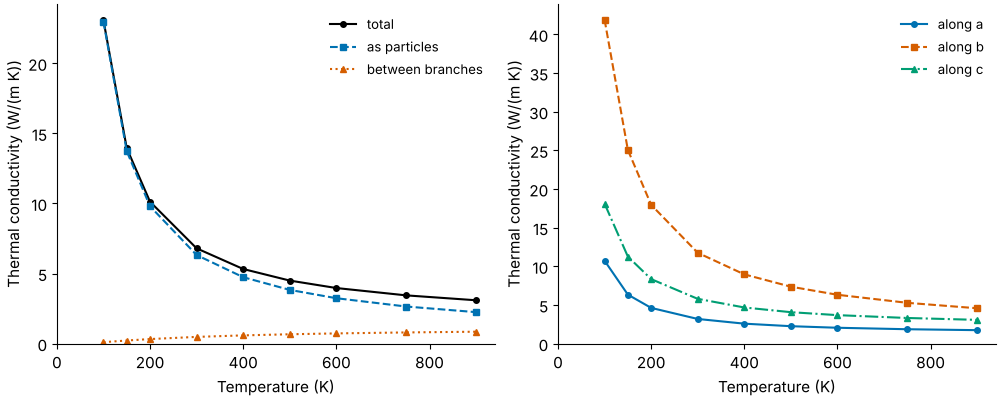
The lattice's thermal conductivity of F1, from the first run (on a mesh, with Lorentzian lines), as the mean over directions with its two parts (left), and in total along the conventional cell's axes (right).

#### Which phonons carry it

| Frequency (THz) | Particle conductivity at 300 K (mW/(m K)) |
| --- | --- |
| 0.00 to 2.34 | 2011.7 |
| 2.34 to 4.68 | 2345.8 |
| 4.68 to 7.02 | 1047.8 |
| 7.02 to 9.36 | 467.4 |
| 9.36 to 11.70 | 211.8 |
| 11.70 to 14.04 | 76.1 |
| 14.04 to 16.38 | 34.7 |
| 16.38 to 18.72 | 29.3 |
| 18.72 to 21.06 | 25.5 |
| 21.06 to 23.40 | 40.4 |
| 23.40 to 25.74 | 2.9 |
| 25.74 to 28.08 | 0.8 |
| 28.08 to 30.42 | 1.8 |
| 30.42 to 32.75 | 0.2 |
| 32.75 to 35.09 | 0.0 |
| 35.09 to 37.43 | 2.8 |
| 37.43 to 39.77 | 6.7 |
| 39.77 to 42.11 | 7.5 |
| 42.11 to 44.45 | 2.7 |
| 44.45 to 46.79 | 3.0 |

| Mean free path up to (nm) | Share of the particle conductivity |
| --- | --- |
| 0.48 | 0.4% |
| 0.96 | 2.3% |
| 1.9 | 7.7% |
| 3.9 | 19.5% |
| 7.7 | 36.6% |
| 15 | 55.5% |
| 31 | 73.5% |
| 62 | 87.4% |
| 124 | 95.7% |

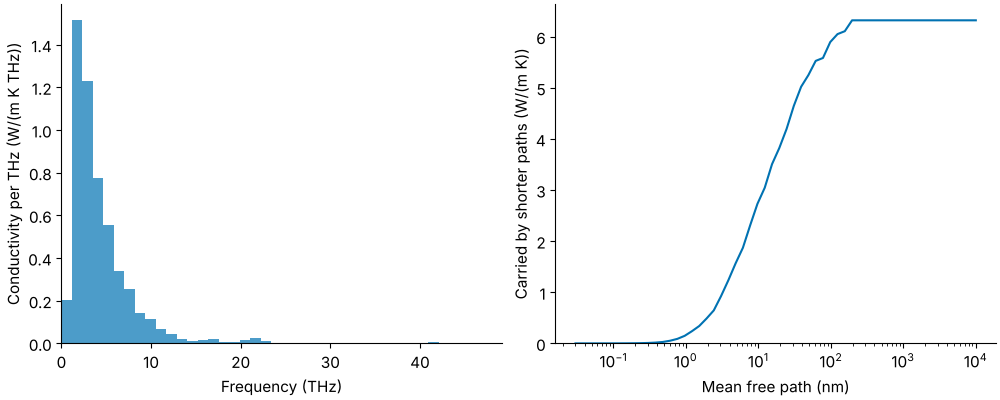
Which phonons of F1 carry the particle part of the conductivity at 300 K, by frequency (left) and accumulated over mean free path (right). Half of it comes from under 3.3 THz, and half from paths shorter than 13 nm.

Walls a distance L apart add a rate of about v/L to each mode. This is the mean conductivity with them, taking the terms between branches as unchanged, beside that of an isotopically pure crystal.

| T (K) | Large crystal | L = 10 nm | L = 30 nm | L = 100 nm | L = 1,000 nm | No isotopes |
| --- | --- | --- | --- | --- | --- | --- |
| 100 | 23.1 | 3.32 | 6.66 | 11.7 | 20.1 | 23.7 |
| 300 | 6.80 | 3.34 | 4.60 | 5.71 | 6.63 | 6.98 |
| 600 | 3.96 | 2.74 | 3.28 | 3.67 | 3.93 | 4.17 |

#### Convergence

At 300 K, as means over directions in W/(m K):

| Run | Wave vectors | Range of the constants (Å) | As particles | Between branches | Total |
| --- | --- | --- | --- | --- | --- |
| Main | 312 | 4.57 | 6.319 | 0.477 | 6.796 |
| Coarser mesh | 128 | 4.57 | 5.396 | 0.508 | 5.903 |
| Coarser mesh and shorter range | 128 | 3.75 | 4.375 | 0.523 | 4.897 |

The runs' differences give an error bar on the mean at 300 K. Where the finer mesh gives more, what a mesh misses is taken to go as its spacing.

| Source | Arithmetic | Change (W/(m K)) |
| --- | --- | --- |
| Mesh, carried on to an endless one | (6.796 − 5.903)/(∛(312/128) − 1) | 2.582 |
| Range of the constants | 4.897 − 5.903 | −1.006 |

The root of the sum of their squares is 2.771 W/(m K).

A finite mesh misses the longest sound waves, and relaxation times treat collisions that keep the crystal momentum as if they resisted the flow. Both tend to make the value too low, and leaving out four-phonon scattering and defects makes it too high.

### The polymorph's values

At 300 K the mean is 7 ± 3 W/(m K). That bar is the mean's alone, and covers the mesh and the range of the third-order constants, but those constants weren't tested against DFT for F1. It doesn't cover the harmonic supercell's size, four-phonon scattering, the shift of frequencies with temperature or defects, which may matter more.

At 300 K F1 conducts 3.18, 11.7 and 5.79 W/(m K) along its conventional axes a, b and c. Half of its particle part comes from mean free paths under 13 nm, and grains of 30 nm would bring the mean down to 4.60 W/(m K).

In F1 a coarser mesh changes the value at 300 K by −13%, so it isn't converged to better than that. In F1 a shorter range for the third-order constants changes the value by −17%, so it isn't converged in that range. No separate long-range electric term is added to the phonons, so the splitting of longitudinal from transverse optical modes is missing at Γ and rough near it. The values are for a perfect crystal, and assume that the phase survives at each temperature.



## Optical properties of Mg3Ga2B4O12 in polymorph F1

Values are for ordering F1-1 (C2/m) alone. It stands for 100% of this polymorph's weight at 300 K, which includes any orderings that have no DFT of their own.

#### Set-up

The cell has 21 atoms, and these vectors in Å, which fix the axes x, y and z and all fractional coordinates: a₁ = (0.0000, 3.1625, 0.0000); a₂ = (-2.3129, 0.0000, 7.2892); a₃ = (8.9889, -1.5813, -0.0134). The ground state is that of r²SCAN+rVV10 in VASP, at 600 eV on a 7×3×3 mesh, with 116 valence electrons.

```
       N       E                     dE             d eps       ncg     rms          rms(c)
DAV:   1    -0.188122651584E+03   -0.18812E+03   -0.36907E+00  6864   0.177E+01    0.177E+00
DAV:   2    -0.188108942556E+03    0.13709E-01   -0.27114E-01  9192   0.462E+00    0.276E+00
DAV:   3    -0.188112184950E+03   -0.32424E-02   -0.17947E-02  7664   0.846E-01    0.288E+00
DAV:   4    -0.188112381649E+03   -0.19670E-03   -0.54914E-03  9248   0.872E-01    0.460E+00
DAV:   5    -0.188111482339E+03    0.89931E-03   -0.98591E-02  8696   0.289E+00    0.490E+00
DAV:   6    -0.188107010337E+03    0.44720E-02   -0.12992E-02  8888   0.950E-01    0.225E+00
DAV:   7    -0.188106666510E+03    0.34383E-03   -0.21961E-03  9400   0.323E-01    0.169E+00
DAV:   8    -0.188106537631E+03    0.12888E-03   -0.37557E-04  8490   0.157E-01    0.152E+00
DAV:   9    -0.188106772264E+03   -0.23463E-03   -0.16185E-03  8680   0.415E-01    0.655E-01
DAV:  10    -0.188107136315E+03   -0.36405E-03   -0.48522E-04  8112   0.162E-01    0.318E-01
DAV:  11    -0.188107131951E+03    0.43633E-05   -0.20235E-05  5262   0.380E-02
   1 F= -.18810713E+03 E0= -.18810713E+03  d E =-.523443E-24
```

Its density was then held while many empty bands were found on other meshes. ε₂ is the sum of the squared dipoles of all the vertical transitions at each energy, integrated by tetrahedra, and ε₁ follows from it by the Kramers–Kronig relation. This treats electrons and holes as independent, so it has no excitons, no local fields and no transitions that need a phonon. These are the optical run's main settings.

```
ENCUT = 600
NBANDS = 132
ISMEAR = -5
SIGMA = 0.03
METAGGA = R2SCAN
LUSE_VDW = True
BPARAM = 11.95
CPARAM = 0.0093
ICHARG = 11
LOPTICS = True
OMEGAMAX = 120
NEDOS = 12001
CSHIFT = 1e-06
```

#### Convergence

On the 7×3×3 mesh VASP's real part begins with the static tensor:

```
  frequency dependent      REAL DIELECTRIC FUNCTION (independent particle, no local field effects) density-density
     E(ev)        X           Y           Z          XY          YZ          ZX
    0.000000    2.876737    2.614519    2.974424   -0.000000   -0.000000   -0.031309
```

On the 9×4×4 mesh VASP's real part begins with the static tensor:

```
  frequency dependent      REAL DIELECTRIC FUNCTION (independent particle, no local field effects) density-density
     E(ev)        X           Y           Z          XY          YZ          ZX
    0.000000    2.875762    2.616273    2.973367   -0.000000   -0.000000   -0.030927
```

| Mesh | Distinct points | Bands | Complete to (eV) | Least direct gap (eV) | ε₁(0) along x | Along y | Along z | Mean |
| --- | --- | --- | --- | --- | --- | --- | --- | --- |
| 7×3×3 | 32 | 136 | 27.49 | 4.468 | 2.877 | 2.615 | 2.974 | 2.822 |
| 9×4×4 | 74 | 136 | 26.95 | 4.468 | 2.876 | 2.616 | 2.973 | 2.822 |

A run is complete up to its top band's lowest level, measured from the valence top. VASP rounds the number of bands up to suit its processors, so two meshes can have unlike numbers. The finer mesh is the one used from here on. As a check, the static limit was also summed directly from the dipoles at the mesh's points, as ε = 1 + (8π e²/V) Σ w r²/ΔE, where r² is the squared dipole as a mean over x, y and z, with e² = 14.400 eV Å, V = 207.12 Å³ and w each point's weight with its spins. That gives 2.825, against 2.822 from VASP. Up to 24 eV, where both runs are complete, this sum is 2.736 on the coarser mesh and 2.736 on the finer. The table shows how this sum and the oscillator strengths build up with the transitions' energy.

| Up to (eV) | ε₁(0) so far | Electrons' worth of strength |
| --- | --- | --- |
| 5 | 1.010 | 0.03 |
| 6 | 1.044 | 0.20 |
| 7 | 1.112 | 0.62 |
| 8 | 1.225 | 1.60 |
| 9 | 1.411 | 3.62 |
| 10 | 1.549 | 5.49 |
| 11 | 1.699 | 7.97 |
| 12 | 1.846 | 10.91 |
| 14 | 2.087 | 17.00 |
| 16 | 2.296 | 24.01 |
| 18 | 2.469 | 31.51 |
| 20 | 2.599 | 38.53 |
| 22 | 2.685 | 44.22 |
| 24 | 2.736 | 48.23 |
| 26 | 2.769 | 51.29 |
| 28 | 2.789 | 53.52 |
| 30 | 2.803 | 55.31 |
| all | 2.825 | 59.13 |

A complete set of bands would give about the cell's 116 electrons, so 57 are missing, all in transitions above 26.95 eV. One electron's strength at the energy ΔE adds (4π e² ħ²/mV)/ΔE² = 6.66 eV²/ΔE² to the static permittivity. So the permittivity here is too low, by at most 57 × 6.66/26.95² = 0.52, and by less as far as those transitions lie higher.

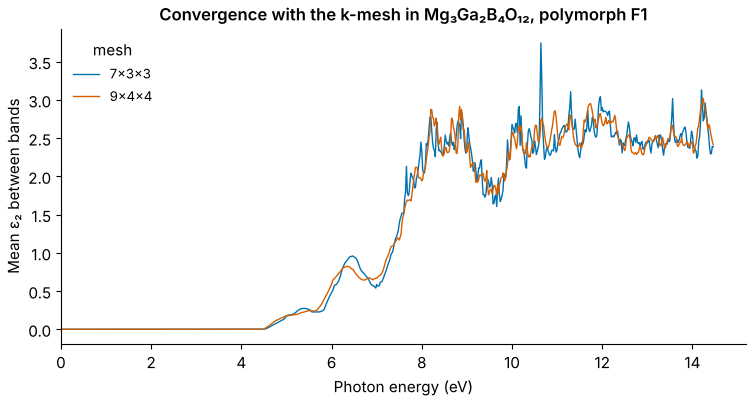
The mean ε₂ of transitions between bands on each k-mesh, as calculated, with no shift and no further smoothing.

#### The gap

The band edges were sought on the finer mesh and in a further run at the held density, at Γ and at the band edges' own points. These are VASP's levels in eV round the gap, where the edges and the least direct gap lie.

```
 k-point     2 :       0.0000    0.0000   -0.5000
  band No.  band energies     occupation
     57       2.3788      2.00000
     58       2.9708      2.00000
     59       7.6274      0.00000
     60       8.8961      0.00000
 k-point     1 :       0.0000    0.0000    0.0000
  band No.  band energies     occupation
     57       2.7367      2.00000
     58       2.7816      2.00000
     59       7.2499      0.00000
     60       8.9681      0.00000
```

So r²SCAN+rVV10 has the valence top at (0, 0, -0.5) and the conduction bottom at Γ, and its gap is 7.2499 − 2.9708 = 4.279 eV. The least direct gap is 4.468 eV, at Γ.

A semilocal functional tends to make gaps too narrow, so the levels were calculated again in the hybrid HSE06. A gap needs fewer k-points than a spectrum does. It was run at 500 eV on a 4×2×2 mesh, with the band edges' own points added at no weight where the mesh lacks them. r²SCAN was run first with the same settings and no rVV10, to give the starting orbitals and a gap to compare with.

```
 k-point     7 :       0.0000    0.0000    0.5000
  band No.  band energies     occupation
     57       2.3982      2.00000
     58       2.9841      2.00000
     59       7.6826      0.00000
     60       8.9442      0.00000
 k-point     1 :       0.0000    0.0000    0.0000
  band No.  band energies     occupation
     57       2.7510      2.00000
     58       2.7967      2.00000
     59       7.3154      0.00000
     60       9.0004      0.00000
```

Its gap is 7.3154 − 2.9841 = 4.331 eV, and its least direct gap among these few points 4.519 eV. The hybrid then took these settings and cycles.

```
ENCUT = 500
NBANDS = 72
GGA = PE
LHFCALC = True
HFSCREEN = 0.20787
PRECFOCK = Fast
```

```
       N       E                     dE             d eps       ncg     rms          rms(c)
DAV:   1    -0.178260800668E+03   -0.17826E+03   -0.11195E+00  2232   0.132E+01    0.199E+00
DAV:   2    -0.178282128499E+03   -0.21328E-01   -0.19769E-01  1816   0.298E+00    0.224E+00
DAV:   3    -0.178280638082E+03    0.14904E-02   -0.13406E-02  2304   0.897E-01    0.184E+00
DAV:   4    -0.178280735807E+03   -0.97725E-04   -0.33419E-03  2120   0.409E-01    0.146E+00
DAV:   5    -0.178280918298E+03   -0.18249E-03   -0.43756E-04  1232   0.170E-01    0.112E+00
DAV:   6    -0.178281021137E+03   -0.10284E-03   -0.35768E-04  1128   0.113E-01    0.871E-01
DAV:   7    -0.178281091909E+03   -0.70772E-04   -0.15992E-04   976   0.105E-01
   1 F= -.17828109E+03 E0= -.17828109E+03  d E =-.319433E-25
```

These are its levels at every point that was run.

```
 k-point     1 :       0.0000    0.0000    0.0000
  band No.  band energies     occupation
     57       1.8397      2.00000
     58       1.9019      2.00000
     59       7.6415      0.00000
     60       9.4088      0.00000
 k-point     2 :       0.2500    0.0000    0.0000
  band No.  band energies     occupation
     57       1.7827      2.00000
     58       1.9802      2.00000
     59       9.3677      0.00000
     60      10.2099      0.00000
 k-point     3 :       0.5000    0.0000    0.0000
  band No.  band energies     occupation
     57       1.7664      2.00000
     58       1.9885      2.00000
     59       9.1499      0.00000
     60       9.5094      0.00000
 k-point     4 :       0.0000    0.5000    0.0000
  band No.  band energies     occupation
     57       1.6472      2.00000
     58       1.9262      2.00000
     59       8.5044      0.00000
     60       8.8970      0.00000
 k-point     5 :       0.2500    0.5000    0.0000
  band No.  band energies     occupation
     57       1.8112      2.00000
     58       1.8597      2.00000
     59       9.6481      0.00000
     60      10.1471      0.00000
 k-point     6 :       0.5000    0.5000    0.0000
  band No.  band energies     occupation
     57       1.6768      2.00000
     58       1.8766      2.00000
     59       8.9749      0.00000
     60       9.1841      0.00000
 k-point     7 :       0.0000    0.0000    0.5000
  band No.  band energies     occupation
     57       1.4884      2.00000
     58       2.0811      2.00000
     59       8.0196      0.00000
     60       9.2970      0.00000
 k-point     8 :       0.2500    0.0000    0.5000
  band No.  band energies     occupation
     57       1.8035      2.00000
     58       1.9865      2.00000
     59       9.4620      0.00000
     60      10.1264      0.00000
 k-point     9 :       0.0000    0.5000    0.5000
  band No.  band energies     occupation
     57       1.6763      2.00000
     58       2.0062      2.00000
     59       8.5268      0.00000
     60       8.9485      0.00000
 k-point    10 :       0.2500    0.5000    0.5000
  band No.  band energies     occupation
     57       1.7500      2.00000
     58       1.8613      2.00000
     59       9.6700      0.00000
     60      10.0745      0.00000
```

The valence top lies at (0, 0, 0.5) and the conduction bottom at Γ, so the gap is 7.6415 − 2.0811 = 5.560 eV. Among these points the least direct gap is 5.740 eV, at Γ. At the same settings the hybrid thus changes the gap by +1.229 eV. Those settings, with no rVV10, a lower cutoff and fewer points, take the gap from r²SCAN+rVV10's 4.279 to 4.331 eV, which no error bar here covers. Against the gap of the spectrum's own bands, HSE06's lies 5.5604 − 4.2791 = 1.2813 eV higher. Moving all their empty levels up by that puts their least direct gap at 4.468 + 1.281 = 5.75 eV.

For an error bar both were run again on a 3×2×1 mesh. First r²SCAN, then HSE06:

```
 k-point     5 :       0.0000    0.0000   -0.5000
  band No.  band energies     occupation
     57       2.4050      2.00000
     58       2.9912      2.00000
     59       7.6859      0.00000
     60       8.9476      0.00000
 k-point     1 :       0.0000    0.0000    0.0000
  band No.  band energies     occupation
     57       2.7581      2.00000
     58       2.8044      2.00000
     59       7.3183      0.00000
     60       9.0040      0.00000
```

```
 k-point     5 :       0.0000    0.0000   -0.5000
  band No.  band energies     occupation
     57       1.4976      2.00000
     58       2.0923      1.99982
     59       8.0266      0.00000
     60       9.3066      0.00000
 k-point     1 :       0.0000    0.0000    0.0000
  band No.  band energies     occupation
     57       1.8439      2.00000
     58       1.9030      2.00000
     59       7.6552      0.00000
     60       9.4201      0.00000
```

Here the gaps are 7.3183 − 2.9912 = 4.327 eV and 7.6552 − 2.0923 = 5.563 eV, so the hybrid's change is +1.236 eV. HSE06's gaps on the two meshes differ by |5.5604 − 5.5629| = 0.0025 eV.

Spin–orbit coupling was left out, since no p, d or f shell of arsenic or a heavier element makes up 5% of either band edge.

#### Which transitions are allowed

A transition's oscillator strength along an axis is f = ΔE |r|² / (ħ²/2m), with r the dipole between its two states, read from VASP's file WAVEDER. It is added up over degenerate levels, for one spin. ħ²/2m is 3.810 eV Å². Here and below, physical constants are CODATA's. V1 is the highest filled band and C1 the lowest empty one. Here a transition counts as allowed if f reaches 0.05 along some axis, as forbidden if it stays under 0.001, and as weak in between. These are the lowest at the points of the further run, among those from at most the 11 highest filled bands to at most the 7 lowest empty ones, with r²SCAN+rVV10's own energies.

At Γ:

| ΔE (eV) | From | To | r² along x, y, z (Å²) | f along x | f along y | f along z | Kind |
| --- | --- | --- | --- | --- | --- | --- | --- |
| 4.468 | V1 (O p 98%) | C1 (Ga s 53%, O s 28% and O p 13%) | 0.7727, 0.0000, 0.0488 | 0.9062 | 0.0000 | 0.0572 | allowed |
| 4.513 | V2 (O p 94%) | C1 (Ga s 53%, O s 28% and O p 13%) | 0.0000, 0.0000, 0.0000 | 0.0000 | 0.0000 | 0.0000 | forbidden |
| 5.094 | V3 (O p 98%) | C1 (Ga s 53%, O s 28% and O p 13%) | 0.0000, 0.0992, 0.0000 | 0.0000 | 0.1327 | 0.0000 | allowed |
| 5.121 | V4 (O p 97%) | C1 (Ga s 53%, O s 28% and O p 13%) | 0.0000, 0.0000, 0.0000 | 0.0000 | 0.0000 | 0.0000 | forbidden |
| 5.359 | V5 (O p 94%) | C1 (Ga s 53%, O s 28% and O p 13%) | 0.1557, 0.0000, 0.1691 | 0.2190 | 0.0000 | 0.2378 | allowed |
| 5.500 | V6 (O p 93%) | C1 (Ga s 53%, O s 28% and O p 13%) | 0.0000, 0.0000, 0.0000 | 0.0000 | 0.0000 | 0.0000 | forbidden |
| 5.505 | V7 (O p 95%) | C1 (Ga s 53%, O s 28% and O p 13%) | 0.0000, 0.0185, 0.0000 | 0.0000 | 0.0267 | 0.0000 | weak |
| 5.546 | V8 (O p 94%) | C1 (Ga s 53%, O s 28% and O p 13%) | 0.0198, 0.0000, 0.7122 | 0.0289 | 0.0000 | 1.0367 | allowed |
| 5.622 | V9 (O p 98%) | C1 (Ga s 53%, O s 28% and O p 13%) | 0.0000, 0.0000, 0.0000 | 0.0000 | 0.0000 | 0.0000 | forbidden |
| 5.664 | V10 (O p 96%) | C1 (Ga s 53%, O s 28% and O p 13%) | 0.0000, 0.2349, 0.0000 | 0.0000 | 0.3491 | 0.0000 | allowed |
| 5.763 | V11 (O p 92%) | C1 (Ga s 53%, O s 28% and O p 13%) | 0.1825, 0.0000, 0.0962 | 0.2761 | 0.0000 | 0.1455 | allowed |
| 6.186 | V1 (O p 98%) | C2 (Ga s 71% and O p 15%) | 0.0000, 0.0000, 0.0000 | 0.0000 | 0.0000 | 0.0000 | forbidden |

At (0, 0, -0.5):

| ΔE (eV) | From | To | r² along x, y, z (Å²) | f along x | f along y | f along z | Kind |
| --- | --- | --- | --- | --- | --- | --- | --- |
| 4.657 | V1 (O p 96%) | C1 (Ga s 54%, O p 23% and O s 19%) | 0.0834, 0.0000, 0.0009 | 0.1020 | 0.0000 | 0.0011 | allowed |
| 5.249 | V2 (O p 92%) | C1 (Ga s 54%, O p 23% and O s 19%) | 0.0000, 0.0000, 0.0000 | 0.0000 | 0.0000 | 0.0000 | forbidden |
| 5.451 | V3 (O p 98%) | C1 (Ga s 54%, O p 23% and O s 19%) | 0.0000, 0.0000, 0.0000 | 0.0000 | 0.0000 | 0.0000 | forbidden |
| 5.534 | V4 (O p 96%) | C1 (Ga s 54%, O p 23% and O s 19%) | 0.0000, 0.0823, 0.0000 | 0.0000 | 0.1196 | 0.0000 | allowed |
| 5.775 | V5 (O p 97%) | C1 (Ga s 54%, O p 23% and O s 19%) | 0.0000, 0.0000, 0.0000 | 0.0000 | 0.0000 | 0.0000 | forbidden |
| 5.873 | V6 (O p 96%) | C1 (Ga s 54%, O p 23% and O s 19%) | 0.0335, 0.0000, 0.5249 | 0.0517 | 0.0000 | 0.8090 | allowed |
| 5.875 | V7 (O p 93%) | C1 (Ga s 54%, O p 23% and O s 19%) | 0.0000, 0.0000, 0.0000 | 0.0000 | 0.0000 | 0.0001 | forbidden |
| 5.925 | V1 (O p 96%) | C2 (Ga s 67%, O p 13% and O s 12%) | 0.0000, 0.0000, 0.0000 | 0.0000 | 0.0000 | 0.0000 | forbidden |
| 6.016 | V8 (O p 97%) | C1 (Ga s 54%, O p 23% and O s 19%) | 0.0000, 0.0636, 0.0000 | 0.0000 | 0.1004 | 0.0000 | allowed |
| 6.061 | V9 (O p 97%) | C1 (Ga s 54%, O p 23% and O s 19%) | 0.0000, 0.0000, 0.0000 | 0.0000 | 0.0000 | 0.0000 | forbidden |
| 6.150 | V10 (O p 92%) | C1 (Ga s 54%, O p 23% and O s 19%) | 0.1013, 0.0000, 0.1669 | 0.1635 | 0.0000 | 0.2693 | allowed |
| 6.209 | V11 (O p 96%) | C1 (Ga s 54%, O p 23% and O s 19%) | 0.0000, 0.3423, 0.0000 | 0.0000 | 0.5578 | 0.0000 | allowed |

The lowest transition, at Γ, goes from O p 98% to Ga s 53%, O s 28% and O p 13%. It is allowed, with f = 0.906 along x.

#### The spectrum

These are rows of VASP's imaginary part, every 0.1 eV and then every 0.5, on the 9×4×4 mesh, from just under the gap, before any shift.

```
  frequency dependent IMAGINARY DIELECTRIC FUNCTION (independent particle, no local field effects) density-density
     E(ev)      X         Y         Z        XY        YZ        ZX
    4.200000    0.000000    0.000000    0.000000    0.000000    0.000000    0.000000
    4.300000    0.000000    0.000000    0.000000    0.000000    0.000000    0.000000
    4.400000    0.000000    0.000000    0.000000    0.000000    0.000000    0.000000
    4.500000    0.009905    0.000059    0.000735   -0.000000   -0.000000    0.002666
    4.600000    0.114774    0.001004    0.008968   -0.000000   -0.000000    0.030727
    4.700000    0.235655    0.002905    0.019630   -0.000000   -0.000000    0.062744
    4.800000    0.333056    0.005602    0.030960   -0.000000   -0.000000    0.090220
    4.900000    0.401366    0.009154    0.043439   -0.000000   -0.000000    0.112810
    5.000000    0.438952    0.020272    0.064279   -0.000000   -0.000000    0.119198
    5.100000    0.434561    0.030309    0.087449   -0.000000   -0.000000    0.113911
    5.200000    0.420536    0.043835    0.113214   -0.000000   -0.000000    0.104896
    5.300000    0.400228    0.073340    0.160018   -0.000000   -0.000000    0.080951
    5.400000    0.363891    0.102574    0.213629   -0.000000   -0.000000    0.048381
    5.500000    0.332089    0.118368    0.283231   -0.000000   -0.000000    0.013283
    5.600000    0.298807    0.126914    0.290898   -0.000000   -0.000000    0.000153
    5.700000    0.327281    0.141539    0.333262   -0.000000   -0.000000   -0.001605
    5.800000    0.441054    0.161426    0.454551   -0.000000   -0.000000    0.027479
    5.900000    0.567737    0.200426    0.621454   -0.000000   -0.000000    0.046719
    6.000000    0.704867    0.258755    0.799991   -0.000000   -0.000000    0.058134
    6.100000    0.752667    0.344099    0.972883   -0.000000   -0.000000   -0.000838
    6.200000    0.783308    0.442839    1.059190   -0.000000   -0.000000   -0.049978
    6.300000    0.798181    0.527629    1.118226   -0.000000   -0.000000   -0.101060
    6.400000    0.771430    0.577161    1.103993   -0.000000   -0.000000   -0.093544
    6.500000    0.730592    0.554285    0.994077   -0.000000   -0.000000   -0.089179
    6.600000    0.683442    0.536891    0.825524   -0.000000   -0.000000   -0.064325
    6.700000    0.679706    0.488065    0.763975   -0.000000   -0.000000   -0.010596
    6.800000    0.712002    0.469675    0.812921   -0.000000   -0.000000    0.046746
    6.900000    0.679006    0.462867    0.810380   -0.000000   -0.000000    0.008406
    7.000000    0.657236    0.522916    0.823795   -0.000000   -0.000000   -0.089750
    7.100000    0.714786    0.609543    0.840506   -0.000000    0.000000   -0.129425
    7.200000    0.945880    0.715652    1.015524   -0.000000    0.000000   -0.143077
    7.300000    1.137563    0.813141    1.204816   -0.000000    0.000000   -0.207581
    7.400000    1.059387    0.883694    1.459602   -0.000000    0.000000   -0.313308
    7.500000    0.911720    0.953164    1.637524    0.000000    0.000000   -0.264534
    7.600000    0.959833    1.021360    2.509648    0.000000   -0.000000   -0.404209
    7.700000    1.088048    1.082516    2.874177    0.000000   -0.000000   -0.408994
    7.800000    1.551998    0.975511    3.050275   -0.000000   -0.000000   -0.423047
    7.900000    1.721276    0.953639    3.742922   -0.000000   -0.000000   -0.641531
    8.000000    1.616613    1.047476    3.147296   -0.000000   -0.000000   -0.279794
    8.100000    2.113453    1.097565    3.466766   -0.000000   -0.000000    0.011016
    8.200000    4.013323    1.243719    3.613007   -0.000000   -0.000000    0.611965
    8.300000    3.364318    1.318612    3.360591   -0.000000   -0.000000   -0.280443
    8.400000    2.755654    1.308238    3.295401   -0.000000    0.000000   -0.748870
    8.500000    2.577319    1.363549    2.991976   -0.000000    0.000000   -0.920370
    8.600000    2.281974    1.438335    3.226660   -0.000000    0.000000   -0.683939
    8.700000    2.548909    1.639991    3.716792   -0.000000   -0.000000   -0.473651
    8.800000    2.401520    1.650851    3.153037   -0.000000   -0.000000   -0.457074
    8.900000    2.755510    1.795579    3.750630   -0.000000   -0.000000   -0.293674
    9.000000    2.887998    1.806767    2.319457   -0.000000   -0.000000    0.033634
    9.100000    2.763553    1.648844    2.084298   -0.000000   -0.000000    0.129071
    9.200000    2.379069    1.534569    1.814236   -0.000000   -0.000000    0.069839
    9.300000    2.518345    1.541024    1.959982   -0.000000   -0.000000    0.104374
    9.400000    2.317909    1.524174    1.954198   -0.000000   -0.000000   -0.081279
    9.500000    2.241651    1.313288    1.842789   -0.000000   -0.000000   -0.052663
    9.600000    2.452713    1.328030    1.900328   -0.000000   -0.000000   -0.036432
    9.700000    2.500660    1.257626    1.553400   -0.000000   -0.000000    0.118725
    9.800000    2.230222    1.162873    2.843725   -0.000000   -0.000000   -0.337670
    9.900000    2.527773    1.370511    2.535072   -0.000000   -0.000000   -0.083348
   10.000000    3.103740    1.733280    2.919836   -0.000000   -0.000000    0.022394
   10.100000    2.825466    1.860117    2.376175   -0.000000   -0.000000    0.146966
   10.200000    3.042348    2.099882    2.945844   -0.000000   -0.000000    0.120427
   10.300000    2.770763    2.222695    1.999871   -0.000000    0.000000   -0.191941
   10.400000    2.240253    2.597156    1.907308    0.000000    0.000000   -0.013440
   10.500000    2.478707    3.157793    2.207188    0.000000    0.000000    0.015020
   10.600000    2.247687    3.241887    1.846005    0.000000    0.000000    0.253563
   10.700000    2.094633    4.306817    1.621574    0.000000    0.000000    0.065990
   10.800000    2.216406    3.171616    1.696667    0.000000    0.000000   -0.048170
   10.900000    2.394408    3.593296    1.990212    0.000000    0.000000   -0.104789
   11.000000    2.246481    3.631900    1.994773    0.000000    0.000000    0.043152
   11.100000    1.979032    3.580725    2.023836    0.000000    0.000000   -0.063941
   11.200000    2.143297    3.789163    2.035384    0.000000    0.000000   -0.102494
   11.300000    2.126367    3.476291    2.766415    0.000000    0.000000   -0.338970
   11.400000    1.936297    3.362681    1.960493    0.000000    0.000000   -0.088514
   11.500000    1.777322    3.624266    1.923088    0.000000    0.000000    0.099613
   11.600000    2.112952    4.005394    2.129007    0.000000    0.000000    0.105694
   11.700000    2.219363    4.148741    2.449106    0.000000    0.000000    0.297648
   11.800000    2.230409    3.578049    2.444584    0.000000   -0.000000    0.420274
   11.900000    2.708675    3.124520    2.365462    0.000000   -0.000000    0.353721
   12.000000    2.855294    2.746285    2.459779   -0.000000   -0.000000    0.435664
   12.100000    2.860641    2.899818    2.263472   -0.000000   -0.000000    0.437253
   12.200000    2.825980    3.084874    2.229787    0.000000   -0.000000    0.516531
   12.300000    2.890198    2.926864    2.288085   -0.000000   -0.000000    0.685331
   12.400000    2.468764    2.644638    2.145048    0.000000   -0.000000    0.451630
   12.500000    2.271337    2.722015    2.003204    0.000000   -0.000000    0.253582
   12.600000    2.447315    3.133523    2.046294    0.000000    0.000000    0.216810
   12.700000    2.090699    2.941666    1.852544    0.000000    0.000000    0.249137
   12.800000    2.009634    2.938188    1.978841    0.000000    0.000000    0.148417
   12.900000    2.074402    2.788728    1.978001    0.000000    0.000000    0.072845
   13.000000    2.168280    2.942105    2.276499    0.000000    0.000000    0.014742
   13.100000    1.976198    3.121232    2.307441    0.000000    0.000000    0.074594
   13.200000    1.919329    2.886496    2.659786    0.000000    0.000000    0.001292
   13.300000    2.027940    2.484529    2.713924    0.000000    0.000000   -0.209946
   13.400000    1.782725    2.460706    2.867513    0.000000   -0.000000    0.009429
   13.500000    1.850995    2.303582    3.374968    0.000000   -0.000000    0.004985
   13.600000    1.944260    2.518751    3.081485    0.000000   -0.000000   -0.177455
   13.700000    1.896570    2.520874    2.817750    0.000000   -0.000000    0.037827
   13.800000    2.226820    2.571503    2.443799    0.000000   -0.000000    0.101608
   13.900000    2.299641    2.572966    2.450334    0.000000   -0.000000    0.252126
   14.000000    2.397775    2.299147    2.611117   -0.000000   -0.000000    0.250379
   14.100000    2.387959    2.299255    2.902636   -0.000000   -0.000000    0.102783
   14.200000    2.518266    3.409247    2.855031    0.000000    0.000000    0.118614
   14.300000    2.504983    3.132526    2.775658    0.000000   -0.000000    0.125828
   14.400000    2.458424    2.779467    2.491807    0.000000    0.000000    0.067177
   14.500000    2.182597    2.615370    2.318904    0.000000    0.000000   -0.039051
   15.000000    2.171997    2.040848    2.537158   -0.000000    0.000000   -0.178385
   15.500000    2.455424    2.196996    2.870570   -0.000000   -0.000000   -0.145873
   16.000000    2.431252    1.653913    3.209091   -0.000000   -0.000000    0.055059
   16.500000    2.455350    1.730773    2.515206   -0.000000   -0.000000    0.041142
   17.000000    2.699761    2.141560    2.415931   -0.000000    0.000000   -0.350977
   17.500000    2.809984    1.604144    2.610766   -0.000000   -0.000000   -0.171108
   18.000000    2.637017    1.514564    2.152761   -0.000000   -0.000000    0.025012
   18.500000    2.191726    1.638072    2.097560   -0.000000   -0.000000   -0.076368
   19.000000    2.235631    1.946469    2.108736   -0.000000   -0.000000    0.046491
   19.500000    1.994674    1.492353    1.777850   -0.000000   -0.000000    0.129294
   20.000000    1.850395    1.410189    1.884380   -0.000000   -0.000000    0.136962
   20.500000    1.739209    1.185991    1.769197   -0.000000   -0.000000    0.141870
   21.000000    1.746422    1.018907    1.505525   -0.000000   -0.000000    0.004949
   21.500000    1.547336    1.031663    1.292311   -0.000000   -0.000000    0.100508
   22.000000    1.309872    0.785578    1.085038   -0.000000   -0.000000    0.057802
   22.500000    1.235377    0.800379    1.044961   -0.000000   -0.000000   -0.001406
   23.000000    0.861368    0.700683    0.998102   -0.000000   -0.000000    0.034567
   23.500000    0.893116    0.679838    0.868153   -0.000000    0.000000   -0.069001
```

Every transition under 30 eV was moved up by the 1.281 eV that brings the gap to HSE06's, with its dipole kept, and ε₁ was found again. That takes the mean static permittivity from 2.82 to 2.65, with principal values from 2.47 to 2.79.

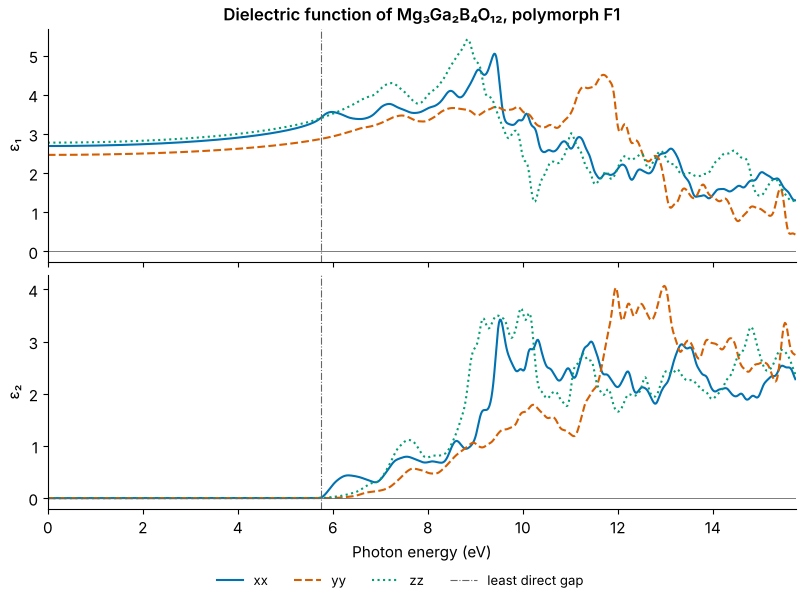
The real (top) and imaginary (bottom) diagonal parts of the dielectric tensor from independent transitions in r²SCAN+rVV10, moved up by 1.28 eV to HSE06's gap, smoothed by 0.05 eV.

The table gives the tensor that results, in the axes above, each value as a mean over 0.02 eV. The complex index is n + ik = √ε, the absorption coefficient is α = 4πk/λ, and the reflectance face on is |(√ε − 1)/(√ε + 1)|². In the table n, k and α are those of the mean of the tensor's diagonal, and R is the mean over its three principal polarisations.

| Energy (eV) | ε₁ xx | ε₁ yy | ε₁ zz | ε₁ xz | ε₂ xx | ε₂ yy | ε₂ zz | ε₂ xz | n | k | α (1/µm) | R (%) |
| --- | --- | --- | --- | --- | --- | --- | --- | --- | --- | --- | --- | --- |
| 0.0 | 2.69 | 2.47 | 2.78 | -0.03 | 0.00 | 0.00 | 0.00 | 0.00 | 1.626 | 0.000 | 0.00 | 5.7 |
| 0.5 | 2.69 | 2.47 | 2.78 | -0.03 | 0.00 | 0.00 | 0.00 | 0.00 | 1.627 | 0.000 | 0.00 | 5.7 |
| 1.0 | 2.70 | 2.47 | 2.79 | -0.03 | 0.00 | 0.00 | 0.00 | 0.00 | 1.630 | 0.000 | 0.00 | 5.7 |
| 1.5 | 2.72 | 2.48 | 2.80 | -0.03 | 0.00 | 0.00 | 0.00 | 0.00 | 1.634 | 0.000 | 0.00 | 5.8 |
| 2.0 | 2.74 | 2.50 | 2.83 | -0.03 | 0.00 | 0.00 | 0.00 | 0.00 | 1.640 | 0.000 | 0.00 | 5.9 |
| 2.5 | 2.77 | 2.52 | 2.86 | -0.03 | 0.00 | 0.00 | 0.00 | 0.00 | 1.647 | 0.000 | 0.00 | 6.0 |
| 3.0 | 2.80 | 2.55 | 2.89 | -0.03 | 0.00 | 0.00 | 0.00 | 0.00 | 1.657 | 0.000 | 0.00 | 6.1 |
| 3.5 | 2.85 | 2.58 | 2.94 | -0.03 | 0.00 | 0.00 | 0.00 | 0.00 | 1.670 | 0.000 | 0.00 | 6.3 |
| 4.0 | 2.90 | 2.62 | 3.00 | -0.03 | 0.00 | 0.00 | 0.00 | 0.00 | 1.686 | 0.000 | 0.00 | 6.5 |
| 4.5 | 2.98 | 2.67 | 3.08 | -0.03 | 0.00 | 0.00 | 0.00 | 0.00 | 1.706 | 0.000 | 0.00 | 6.8 |
| 4.8 | 3.04 | 2.71 | 3.13 | -0.03 | 0.00 | 0.00 | 0.00 | 0.00 | 1.720 | 0.000 | 0.00 | 7.0 |
| 4.9 | 3.06 | 2.72 | 3.15 | -0.03 | 0.00 | 0.00 | 0.00 | 0.00 | 1.726 | 0.000 | 0.00 | 7.1 |
| 5.0 | 3.08 | 2.74 | 3.18 | -0.03 | 0.00 | 0.00 | 0.00 | 0.00 | 1.732 | 0.000 | 0.00 | 7.2 |
| 5.1 | 3.11 | 2.75 | 3.20 | -0.03 | 0.00 | 0.00 | 0.00 | 0.00 | 1.738 | 0.000 | 0.00 | 7.3 |
| 5.2 | 3.14 | 2.77 | 3.22 | -0.03 | 0.00 | 0.00 | 0.00 | 0.00 | 1.744 | 0.000 | 0.00 | 7.3 |
| 5.3 | 3.17 | 2.78 | 3.25 | -0.03 | 0.00 | 0.00 | 0.00 | 0.00 | 1.751 | 0.000 | 0.00 | 7.4 |
| 5.4 | 3.20 | 2.80 | 3.28 | -0.02 | 0.00 | 0.00 | 0.00 | 0.00 | 1.759 | 0.000 | 0.00 | 7.6 |
| 5.5 | 3.24 | 2.82 | 3.31 | -0.02 | 0.00 | 0.00 | 0.00 | 0.00 | 1.768 | 0.000 | 0.00 | 7.7 |
| 5.6 | 3.29 | 2.84 | 3.34 | -0.02 | 0.00 | 0.00 | 0.00 | 0.00 | 1.777 | 0.000 | 0.00 | 7.8 |
| 5.7 | 3.36 | 2.86 | 3.38 | -0.01 | 0.00 | 0.00 | 0.00 | 0.00 | 1.789 | 0.000 | 0.00 | 8.0 |
| 5.8 | 3.47 | 2.88 | 3.42 | 0.01 | 0.03 | 0.00 | 0.00 | 0.01 | 1.806 | 0.003 | 0.15 | 8.2 |
| 5.9 | 3.55 | 2.91 | 3.47 | 0.02 | 0.14 | 0.00 | 0.01 | 0.04 | 1.819 | 0.014 | 0.82 | 8.4 |
| 6.0 | 3.57 | 2.94 | 3.52 | 0.02 | 0.26 | 0.00 | 0.02 | 0.07 | 1.828 | 0.026 | 1.57 | 8.6 |
| 6.1 | 3.54 | 2.97 | 3.56 | 0.00 | 0.35 | 0.01 | 0.03 | 0.09 | 1.832 | 0.035 | 2.17 | 8.7 |
| 6.2 | 3.49 | 3.00 | 3.62 | -0.03 | 0.41 | 0.01 | 0.05 | 0.11 | 1.836 | 0.042 | 2.66 | 8.7 |
| 6.3 | 3.43 | 3.04 | 3.67 | -0.07 | 0.44 | 0.02 | 0.07 | 0.12 | 1.840 | 0.048 | 3.07 | 8.8 |
| 6.4 | 3.40 | 3.07 | 3.73 | -0.10 | 0.43 | 0.03 | 0.09 | 0.11 | 1.845 | 0.050 | 3.26 | 8.9 |
| 6.5 | 3.38 | 3.11 | 3.80 | -0.13 | 0.42 | 0.05 | 0.12 | 0.10 | 1.853 | 0.052 | 3.45 | 9.0 |
| 6.6 | 3.38 | 3.15 | 3.87 | -0.16 | 0.39 | 0.08 | 0.17 | 0.07 | 1.863 | 0.058 | 3.87 | 9.1 |
| 6.7 | 3.40 | 3.17 | 3.93 | -0.17 | 0.36 | 0.11 | 0.23 | 0.04 | 1.872 | 0.061 | 4.17 | 9.2 |
| 6.8 | 3.44 | 3.19 | 3.96 | -0.16 | 0.32 | 0.12 | 0.30 | 0.01 | 1.880 | 0.066 | 4.52 | 9.4 |
| 6.9 | 3.54 | 3.23 | 4.02 | -0.14 | 0.30 | 0.13 | 0.29 | 0.00 | 1.897 | 0.063 | 4.41 | 9.6 |
| 7.0 | 3.67 | 3.27 | 4.14 | -0.11 | 0.35 | 0.14 | 0.35 | 0.00 | 1.924 | 0.073 | 5.19 | 10.0 |
| 7.1 | 3.75 | 3.32 | 4.25 | -0.12 | 0.47 | 0.17 | 0.49 | 0.03 | 1.946 | 0.096 | 6.91 | 10.4 |
| 7.2 | 3.78 | 3.39 | 4.30 | -0.14 | 0.59 | 0.21 | 0.65 | 0.05 | 1.958 | 0.124 | 9.04 | 10.6 |
| 7.3 | 3.72 | 3.45 | 4.30 | -0.21 | 0.72 | 0.29 | 0.87 | 0.05 | 1.962 | 0.160 | 11.83 | 10.8 |
| 7.4 | 3.66 | 3.47 | 4.18 | -0.23 | 0.76 | 0.36 | 0.99 | -0.01 | 1.950 | 0.180 | 13.53 | 10.7 |
| 7.5 | 3.62 | 3.47 | 4.10 | -0.23 | 0.79 | 0.46 | 1.07 | -0.06 | 1.942 | 0.200 | 15.18 | 10.7 |
| 7.6 | 3.56 | 3.43 | 3.96 | -0.18 | 0.79 | 0.54 | 1.12 | -0.10 | 1.922 | 0.213 | 16.41 | 10.4 |
| 7.7 | 3.53 | 3.35 | 3.83 | -0.14 | 0.76 | 0.57 | 1.09 | -0.09 | 1.901 | 0.211 | 16.49 | 10.1 |
| 7.8 | 3.54 | 3.32 | 3.75 | -0.12 | 0.72 | 0.55 | 0.95 | -0.09 | 1.891 | 0.196 | 15.50 | 9.9 |
| 7.9 | 3.59 | 3.32 | 3.83 | -0.10 | 0.68 | 0.53 | 0.80 | -0.06 | 1.899 | 0.176 | 14.11 | 9.9 |
| 8.0 | 3.66 | 3.34 | 4.00 | -0.10 | 0.68 | 0.48 | 0.77 | 0.00 | 1.921 | 0.167 | 13.57 | 10.2 |
| 8.1 | 3.70 | 3.41 | 4.10 | -0.19 | 0.72 | 0.47 | 0.82 | 0.05 | 1.940 | 0.173 | 14.18 | 10.5 |
| 8.2 | 3.76 | 3.49 | 4.19 | -0.28 | 0.67 | 0.47 | 0.81 | -0.01 | 1.959 | 0.165 | 13.74 | 10.8 |
| 8.3 | 3.86 | 3.58 | 4.35 | -0.29 | 0.66 | 0.54 | 0.84 | -0.10 | 1.990 | 0.171 | 14.37 | 11.2 |
| 8.4 | 4.04 | 3.64 | 4.55 | -0.27 | 0.74 | 0.63 | 0.86 | -0.13 | 2.027 | 0.183 | 15.55 | 11.8 |
| 8.5 | 4.12 | 3.66 | 4.76 | -0.30 | 0.99 | 0.74 | 1.05 | -0.16 | 2.057 | 0.225 | 19.40 | 12.4 |
| 8.6 | 3.98 | 3.66 | 4.96 | -0.31 | 1.15 | 0.83 | 1.26 | -0.22 | 2.066 | 0.261 | 22.75 | 12.6 |
| 8.7 | 3.91 | 3.64 | 5.15 | -0.26 | 1.02 | 0.89 | 1.53 | -0.32 | 2.075 | 0.277 | 24.38 | 12.8 |
| 8.8 | 4.08 | 3.62 | 5.37 | -0.20 | 0.92 | 0.97 | 1.72 | -0.24 | 2.106 | 0.285 | 25.42 | 13.3 |
| 8.9 | 4.28 | 3.60 | 5.36 | -0.21 | 0.98 | 1.04 | 2.70 | -0.41 | 2.132 | 0.369 | 33.30 | 14.2 |
| 9.0 | 4.52 | 3.47 | 4.79 | -0.12 | 1.12 | 1.06 | 2.89 | -0.41 | 2.103 | 0.402 | 36.64 | 14.1 |
| 9.1 | 4.67 | 3.49 | 4.88 | -0.17 | 1.66 | 0.96 | 3.23 | -0.50 | 2.135 | 0.457 | 42.14 | 14.9 |
| 9.2 | 4.45 | 3.60 | 3.87 | 0.31 | 1.66 | 0.96 | 3.41 | -0.48 | 2.052 | 0.489 | 45.61 | 14.6 |
| 9.3 | 4.75 | 3.61 | 4.01 | 0.33 | 1.65 | 1.04 | 3.18 | -0.23 | 2.084 | 0.470 | 44.28 | 14.7 |
| 9.4 | 5.13 | 3.71 | 3.78 | 0.18 | 2.26 | 1.13 | 3.50 | 0.03 | 2.122 | 0.542 | 51.59 | 15.8 |
| 9.5 | 4.33 | 3.68 | 3.37 | -0.31 | 3.77 | 1.26 | 3.58 | 0.41 | 2.068 | 0.694 | 66.85 | 16.7 |
| 9.6 | 3.29 | 3.61 | 3.22 | -0.62 | 3.30 | 1.33 | 3.63 | -0.46 | 1.966 | 0.701 | 68.25 | 15.7 |
| 9.7 | 3.26 | 3.62 | 2.79 | -0.36 | 2.83 | 1.34 | 3.36 | -0.92 | 1.911 | 0.656 | 64.52 | 14.5 |
| 9.8 | 3.24 | 3.62 | 3.15 | 0.11 | 2.56 | 1.36 | 3.20 | -0.88 | 1.927 | 0.615 | 61.13 | 14.3 |
| 9.9 | 3.45 | 3.75 | 3.20 | 0.44 | 2.34 | 1.48 | 3.29 | -0.61 | 1.957 | 0.606 | 60.76 | 14.7 |
| 10.0 | 3.19 | 3.56 | 2.26 | 0.49 | 2.41 | 1.66 | 3.72 | -0.48 | 1.867 | 0.696 | 70.57 | 15.2 |
| 10.1 | 3.85 | 3.53 | 2.58 | 0.65 | 3.02 | 1.69 | 3.61 | -0.45 | 1.956 | 0.709 | 72.61 | 16.1 |
| 10.2 | 3.20 | 3.43 | 1.16 | 0.83 | 2.73 | 1.85 | 3.27 | -0.13 | 1.773 | 0.738 | 76.29 | 15.9 |
| 10.3 | 3.32 | 3.20 | 1.35 | 0.54 | 3.22 | 1.76 | 2.14 | 0.21 | 1.756 | 0.677 | 70.66 | 13.6 |
| 10.4 | 2.64 | 3.19 | 1.90 | 0.31 | 2.69 | 1.64 | 2.14 | 0.12 | 1.722 | 0.626 | 65.96 | 12.1 |
| 10.5 | 2.58 | 3.17 | 2.09 | 0.10 | 2.45 | 1.52 | 1.88 | 0.03 | 1.714 | 0.568 | 60.48 | 11.1 |
| 10.6 | 2.54 | 3.27 | 2.33 | -0.03 | 2.49 | 1.60 | 2.00 | 0.03 | 1.747 | 0.581 | 62.38 | 11.6 |
| 10.7 | 2.63 | 3.15 | 2.39 | -0.07 | 2.29 | 1.53 | 2.07 | -0.25 | 1.744 | 0.563 | 61.07 | 11.3 |
| 10.8 | 2.79 | 3.23 | 2.34 | 0.26 | 2.31 | 1.30 | 1.88 | -0.02 | 1.749 | 0.523 | 57.21 | 11.0 |
| 10.9 | 2.81 | 3.36 | 2.44 | 0.23 | 2.45 | 1.32 | 1.87 | -0.02 | 1.775 | 0.529 | 58.42 | 11.3 |
| 11.0 | 2.53 | 3.49 | 3.26 | -0.13 | 2.42 | 1.24 | 1.99 | -0.08 | 1.831 | 0.514 | 57.31 | 12.0 |
| 11.1 | 2.75 | 3.77 | 2.64 | 0.32 | 2.22 | 1.16 | 2.68 | -0.28 | 1.833 | 0.551 | 62.03 | 12.8 |
| 11.2 | 2.89 | 4.12 | 2.66 | 0.22 | 2.69 | 1.53 | 2.78 | -0.17 | 1.897 | 0.614 | 69.74 | 14.2 |
| 11.3 | 2.63 | 4.27 | 2.18 | 0.33 | 3.00 | 1.87 | 2.85 | 0.06 | 1.870 | 0.688 | 78.78 | 15.1 |
| 11.4 | 2.59 | 4.20 | 2.29 | 0.24 | 2.88 | 1.88 | 2.57 | 0.13 | 1.860 | 0.657 | 75.95 | 14.3 |
| 11.5 | 1.95 | 4.17 | 1.49 | 0.04 | 2.94 | 2.11 | 2.63 | 0.13 | 1.753 | 0.731 | 85.21 | 15.0 |
| 11.6 | 1.84 | 4.41 | 1.92 | 0.08 | 2.88 | 2.21 | 2.21 | -0.30 | 1.785 | 0.681 | 80.05 | 14.2 |
| 11.7 | 2.06 | 4.54 | 1.97 | 0.24 | 2.34 | 2.72 | 1.91 | -0.04 | 1.808 | 0.642 | 76.14 | 13.2 |
| 11.8 | 1.93 | 4.43 | 2.04 | 0.34 | 2.37 | 3.24 | 2.38 | 0.08 | 1.825 | 0.730 | 87.30 | 14.6 |
| 11.9 | 1.96 | 4.61 | 1.83 | 0.09 | 2.25 | 3.49 | 1.83 | 0.24 | 1.812 | 0.696 | 83.95 | 13.6 |
| 12.0 | 2.11 | 2.87 | 2.17 | 0.03 | 2.07 | 4.01 | 1.62 | 0.06 | 1.715 | 0.748 | 90.93 | 13.1 |
| 12.1 | 2.24 | 3.24 | 2.42 | -0.01 | 2.29 | 3.19 | 1.74 | -0.11 | 1.760 | 0.683 | 83.81 | 12.8 |
| 12.2 | 2.17 | 3.30 | 2.42 | 0.20 | 2.54 | 3.74 | 2.03 | -0.07 | 1.795 | 0.772 | 95.41 | 14.5 |
| 12.3 | 1.72 | 2.59 | 2.30 | 0.13 | 2.13 | 3.43 | 1.94 | 0.04 | 1.663 | 0.751 | 93.68 | 13.0 |
| 12.4 | 2.05 | 2.88 | 2.38 | 0.11 | 1.98 | 3.58 | 1.96 | -0.06 | 1.722 | 0.728 | 91.46 | 13.0 |
| 12.5 | 2.08 | 2.56 | 2.47 | 0.12 | 2.22 | 3.81 | 2.03 | -0.12 | 1.725 | 0.779 | 98.63 | 14.0 |
| 12.6 | 2.03 | 2.39 | 1.93 | 0.32 | 2.13 | 3.55 | 2.45 | -0.29 | 1.667 | 0.813 | 103.87 | 14.3 |
| 12.7 | 2.00 | 2.31 | 2.22 | 0.52 | 1.92 | 3.33 | 1.98 | -0.01 | 1.647 | 0.731 | 94.15 | 12.8 |
| 12.8 | 2.21 | 2.39 | 2.39 | 0.40 | 1.70 | 3.61 | 1.91 | 0.10 | 1.685 | 0.714 | 92.68 | 12.7 |
| 12.9 | 2.41 | 2.27 | 2.60 | 0.49 | 1.98 | 4.00 | 2.16 | 0.11 | 1.742 | 0.779 | 101.88 | 14.3 |
| 13.0 | 2.47 | 1.71 | 2.43 | 0.43 | 2.18 | 4.19 | 2.45 | 0.29 | 1.714 | 0.858 | 113.07 | 15.5 |
| 13.1 | 2.68 | 1.05 | 2.18 | 0.28 | 2.32 | 3.43 | 2.41 | 0.43 | 1.632 | 0.833 | 110.55 | 15.0 |
| 13.2 | 2.53 | 1.30 | 2.31 | 0.23 | 2.67 | 3.17 | 2.43 | 0.34 | 1.655 | 0.832 | 111.33 | 14.9 |
| 13.3 | 2.32 | 1.35 | 1.98 | 0.23 | 2.92 | 2.64 | 2.43 | 0.45 | 1.605 | 0.830 | 111.91 | 14.2 |
| 13.4 | 1.90 | 1.67 | 1.99 | 0.15 | 2.81 | 2.99 | 2.28 | 0.44 | 1.600 | 0.841 | 114.25 | 14.3 |
| 13.5 | 1.82 | 1.47 | 2.02 | 0.13 | 2.83 | 3.10 | 2.23 | 0.54 | 1.583 | 0.859 | 117.52 | 14.5 |
| 13.6 | 1.28 | 1.31 | 1.92 | -0.22 | 2.70 | 2.86 | 2.27 | 0.61 | 1.503 | 0.868 | 119.70 | 14.5 |
| 13.7 | 1.46 | 1.47 | 1.95 | -0.30 | 2.48 | 2.60 | 2.20 | 0.43 | 1.508 | 0.804 | 111.67 | 13.3 |
| 13.8 | 1.49 | 1.85 | 2.03 | -0.26 | 2.29 | 2.86 | 2.03 | 0.25 | 1.545 | 0.775 | 108.34 | 12.9 |
| 13.9 | 1.24 | 1.41 | 1.94 | -0.22 | 2.36 | 3.10 | 1.99 | 0.19 | 1.491 | 0.832 | 117.27 | 13.8 |
| 14.0 | 1.43 | 1.43 | 2.18 | -0.28 | 2.05 | 2.99 | 1.85 | 0.24 | 1.504 | 0.763 | 108.21 | 12.6 |
| 14.1 | 1.64 | 1.32 | 2.35 | -0.33 | 2.06 | 2.99 | 2.02 | 0.12 | 1.536 | 0.767 | 109.63 | 13.0 |
| 14.2 | 1.60 | 1.32 | 2.52 | -0.30 | 2.06 | 2.75 | 2.05 | 0.05 | 1.538 | 0.744 | 107.03 | 12.6 |
| 14.3 | 1.54 | 1.38 | 2.51 | -0.21 | 2.14 | 2.99 | 2.31 | 0.04 | 1.562 | 0.793 | 115.00 | 13.6 |
| 14.4 | 1.54 | 1.04 | 2.54 | -0.23 | 1.98 | 3.05 | 2.33 | 0.05 | 1.533 | 0.801 | 116.87 | 13.8 |
| 14.5 | 1.65 | 0.78 | 2.56 | -0.31 | 1.94 | 2.87 | 2.73 | -0.04 | 1.529 | 0.822 | 120.75 | 14.3 |
| 14.6 | 1.72 | 0.90 | 2.42 | -0.09 | 2.08 | 2.51 | 2.81 | -0.19 | 1.527 | 0.807 | 119.36 | 13.7 |
| 14.7 | 1.72 | 0.98 | 2.42 | -0.02 | 1.84 | 2.50 | 2.94 | 0.03 | 1.528 | 0.793 | 118.22 | 13.3 |
| 14.8 | 1.89 | 1.27 | 1.97 | -0.15 | 1.95 | 2.50 | 3.35 | -0.03 | 1.553 | 0.838 | 125.64 | 14.0 |
| 14.9 | 1.78 | 1.17 | 1.46 | 0.12 | 1.94 | 2.64 | 3.00 | -0.10 | 1.482 | 0.852 | 128.68 | 14.1 |
| 15.0 | 2.07 | 1.15 | 1.39 | 0.06 | 1.98 | 2.59 | 2.74 | 0.03 | 1.486 | 0.820 | 124.63 | 13.6 |
| 15.1 | 1.97 | 1.03 | 1.55 | 0.09 | 2.24 | 2.57 | 2.40 | 0.14 | 1.475 | 0.814 | 124.60 | 13.4 |
| 15.2 | 1.92 | 0.86 | 1.75 | -0.05 | 2.28 | 2.48 | 2.41 | 0.23 | 1.472 | 0.811 | 125.02 | 13.5 |
| 15.3 | 1.77 | 0.97 | 1.85 | -0.12 | 2.20 | 2.14 | 2.59 | 0.23 | 1.467 | 0.788 | 122.23 | 12.8 |
| 15.4 | 1.92 | 1.66 | 1.71 | -0.15 | 2.56 | 2.38 | 2.94 | 0.18 | 1.570 | 0.838 | 130.73 | 14.1 |
| 15.5 | 1.61 | 1.33 | 1.52 | -0.22 | 2.52 | 3.57 | 2.88 | 0.12 | 1.553 | 0.962 | 151.14 | 16.5 |
| 15.6 | 1.52 | 0.28 | 1.33 | -0.26 | 2.50 | 2.86 | 2.80 | 0.13 | 1.406 | 0.967 | 152.83 | 17.0 |
| 15.7 | 1.23 | 0.49 | 1.25 | -0.36 | 2.34 | 2.80 | 2.41 | 0.01 | 1.359 | 0.926 | 147.31 | 15.8 |
| 16.0 | 1.42 | 0.32 | 1.67 | -0.25 | 2.24 | 2.19 | 2.65 | -0.10 | 1.370 | 0.862 | 139.74 | 14.8 |
| 16.5 | 1.41 | 0.79 | 1.56 | -0.11 | 2.10 | 2.00 | 2.89 | -0.22 | 1.397 | 0.834 | 139.50 | 13.4 |
| 17.0 | 1.45 | 0.11 | 1.27 | 0.05 | 2.31 | 1.67 | 2.86 | -0.02 | 1.306 | 0.873 | 150.50 | 15.4 |
| 17.5 | 1.39 | 0.65 | 0.50 | -0.02 | 2.38 | 1.84 | 3.11 | 0.04 | 1.310 | 0.931 | 165.20 | 15.7 |
| 18.0 | 1.24 | 0.46 | 0.63 | -0.24 | 2.34 | 1.85 | 2.53 | -0.23 | 1.255 | 0.894 | 163.02 | 15.0 |
| 18.5 | 1.01 | 0.28 | 0.50 | -0.02 | 2.51 | 1.74 | 2.29 | -0.37 | 1.195 | 0.912 | 171.06 | 15.7 |
| 19.0 | 0.48 | 0.41 | 0.04 | 0.21 | 2.74 | 1.53 | 2.49 | -0.18 | 1.138 | 0.991 | 190.84 | 17.9 |
| 19.5 | 0.06 | 0.56 | 0.14 | 0.05 | 2.22 | 1.59 | 2.12 | -0.08 | 1.060 | 0.932 | 184.11 | 17.0 |
| 20.0 | 0.23 | 0.48 | 0.13 | 0.08 | 2.11 | 1.71 | 2.18 | -0.04 | 1.071 | 0.934 | 189.30 | 16.9 |
| 20.5 | -0.08 | 0.07 | -0.06 | 0.19 | 2.28 | 1.62 | 1.94 | -0.02 | 0.980 | 0.992 | 206.18 | 20.0 |
| 21.0 | -0.07 | -0.09 | -0.03 | 0.15 | 1.74 | 1.56 | 1.84 | 0.23 | 0.909 | 0.943 | 200.75 | 20.1 |
| 21.5 | 0.18 | 0.05 | -0.08 | 0.03 | 1.79 | 1.21 | 1.66 | 0.15 | 0.896 | 0.866 | 188.73 | 17.7 |
| 22.0 | 0.03 | -0.04 | -0.21 | -0.06 | 1.72 | 1.10 | 1.63 | 0.05 | 0.840 | 0.883 | 196.84 | 19.5 |
| 22.5 | -0.38 | 0.03 | -0.38 | -0.02 | 1.91 | 1.02 | 1.48 | 0.11 | 0.789 | 0.931 | 212.34 | 22.2 |
| 23.0 | -0.38 | -0.04 | -0.29 | 0.02 | 1.51 | 0.97 | 1.30 | 0.04 | 0.724 | 0.872 | 203.17 | 22.2 |
| 23.5 | -0.31 | 0.05 | -0.22 | -0.09 | 1.17 | 0.83 | 1.02 | 0.07 | 0.655 | 0.768 | 182.93 | 21.1 |
| 24.0 | -0.43 | 0.09 | -0.14 | -0.01 | 1.09 | 0.72 | 1.11 | 0.14 | 0.643 | 0.758 | 184.33 | 21.1 |
| 24.5 | -0.23 | 0.14 | -0.20 | -0.07 | 1.04 | 0.71 | 0.99 | -0.09 | 0.641 | 0.713 | 176.93 | 19.9 |
| 25.0 | -0.27 | 0.26 | -0.15 | -0.03 | 0.86 | 0.73 | 0.85 | -0.07 | 0.615 | 0.660 | 167.13 | 19.5 |

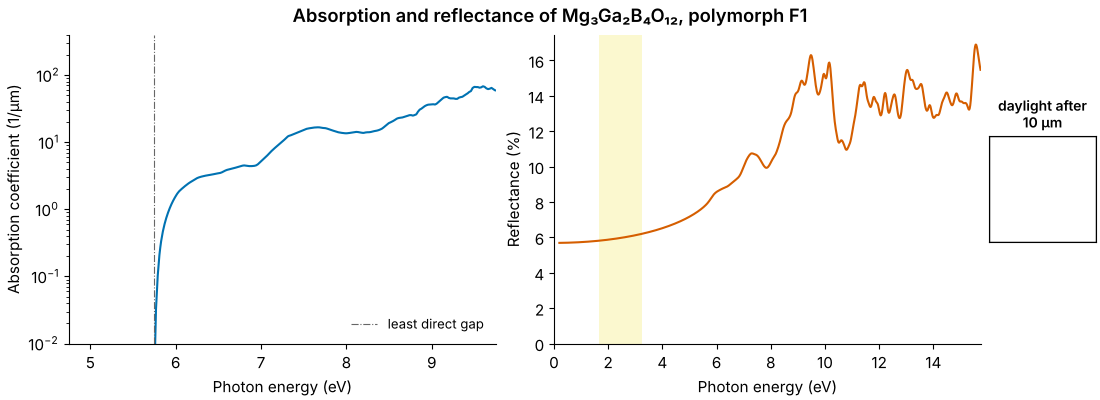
The absorption coefficient of the mean permittivity (left), and the reflectance face on as a mean over polarisations, smoothed by 0.05 eV (middle), moved up by 1.28 eV to HSE06's gap. Yellow marks the visible range. The square is the colour of daylight after 10 µm of the crystal, with no loss to reflection.

Daylight that has passed 10 µm of the crystal has the CIELAB coordinates L* 100, a* 0, b* 0, which is colourless. With no shift it has L* 100, a* 0, b* 0, which is colourless. Daylight and the eye are the CIE's standards, D65 and the observer of 1931.

These are the most prominent peaks of the mean ε₂ between bands below 16 eV, after smoothing by 0.1 eV. The shares are those of the transitions within 0.25 eV of each, by the shells on which they start and end.

| Energy (eV) | ε₂ | Largest shares |
| --- | --- | --- |
| 7.62 | 0.80 | O p → Ga s 54%, O p → O p 21% and O p → O s 15% |
| 9.56 | 2.60 | O p → Ga s 28%, O p → B p 27% and O p → O p 24% |
| 13.04 | 2.80 | O p → Ga s 28%, O p → O p 19% and O p → B p 12% |
| 15.52 | 2.77 | O p → O p 26% and O p → B p 11% |


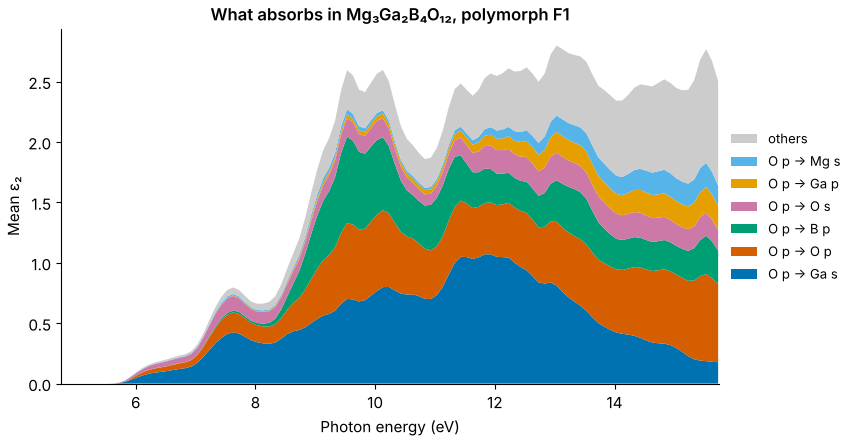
The mean ε₂, moved up by 1.28 eV to HSE06's gap, smoothed by 0.1 eV and split by the shells on which its transitions start and end. The shares are those at the coarser mesh's points, by the states' weights in the atoms' spheres.

#### Energy loss and films

A fast electron loses energy in proportion to −Im(1/ε), which peaks at a plasmon, where ε₁ passes through zero. A peak at which ε₁ stays far from zero comes from transitions between bands, and the main plasmon can lie above the range shown. Local fields, which are left out, move such peaks, and transitions above 30 eV count here only by their static part. The curve is highest near the end of its range, and isn't reliable there, since local fields can damp such a rise strongly and the calculated bands are running out.

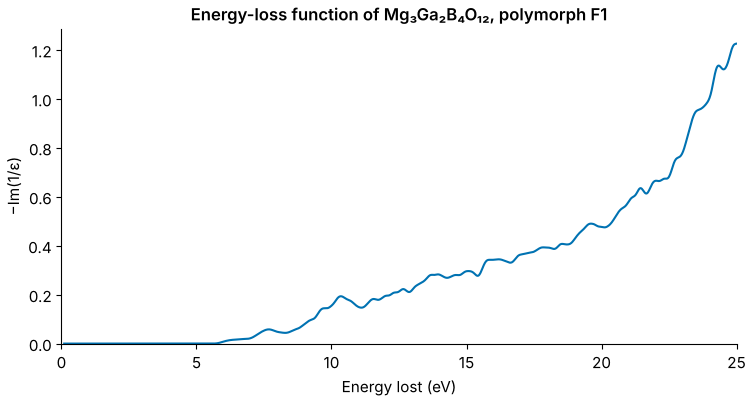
The loss function of the mean permittivity, as fast electrons would see it at small angles, moved up by 1.28 eV to HSE06's gap, smoothed by 0.1 eV.

A free-standing film of thickness d passes the share |(1 − r²) e^(iδ) / (1 − r² e^(2iδ))|² of the light, with r = (√ε − 1)/(√ε + 1) and δ = 2π √ε d/λ. The table gives it in %, for the mean permittivity.

| Wavelength (nm) | 50 nm | 200 nm | 1000 nm |
| --- | --- | --- | --- |
| 193 | 82.2 | 45.1 | 3.1 |
| 248 | 82.0 | 89.1 | 99.6 |
| 355 | 77.9 | 96.4 | 79.1 |
| 405 | 79.6 | 81.3 | 91.8 |
| 486 | 82.8 | 82.0 | 90.3 |
| 589 | 86.4 | 96.8 | 79.8 |
| 656 | 88.4 | 100.0 | 100.0 |
| 1064 | 94.7 | 81.5 | 98.9 |
| 1550 | 97.4 | 80.6 | 97.5 |
| 2500 | 99.0 | 88.0 | 85.5 |

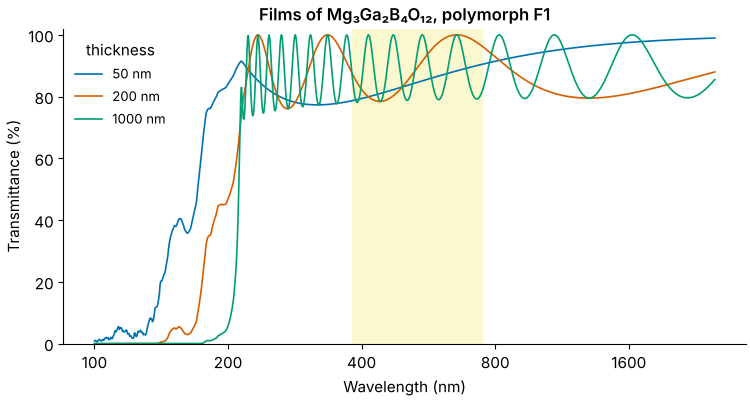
The transmittance of free-standing films of fine grains, with their interference fringes, moved up by 1.28 eV to HSE06's gap. Yellow marks the visible range.

#### Refractive index

Under the gap the principal indices are the roots of the tensor's eigenvalues, and the birefringence is the greatest less the least. The lattice's part, which lowers the index in the infrared, is left out.

| Wavelength (nm) | Least | Middle | Greatest | Mean | Birefringence |
| --- | --- | --- | --- | --- | --- |
| 248 | 1.654 | 1.753 | 1.784 | 1.731 | 0.130 |
| 355 | 1.606 | 1.684 | 1.717 | 1.669 | 0.111 |
| 405 | 1.597 | 1.673 | 1.705 | 1.658 | 0.108 |
| 486 | 1.589 | 1.661 | 1.693 | 1.648 | 0.105 |
| 589 | 1.583 | 1.654 | 1.685 | 1.641 | 0.103 |
| 656 | 1.580 | 1.651 | 1.682 | 1.638 | 0.102 |
| 1064 | 1.574 | 1.643 | 1.674 | 1.630 | 0.100 |
| 1550 | 1.572 | 1.641 | 1.671 | 1.628 | 0.099 |
| 2500 | 1.571 | 1.639 | 1.670 | 1.627 | 0.099 |
| 5000 | 1.570 | 1.639 | 1.669 | 1.626 | 0.099 |

The Abbe number is (n₅₈₉ − 1)/(n₄₈₆ − n₆₅₆) = 0.6405/0.01019 = 63. Infrared phonons and excitons, which are missing, would both lower it.

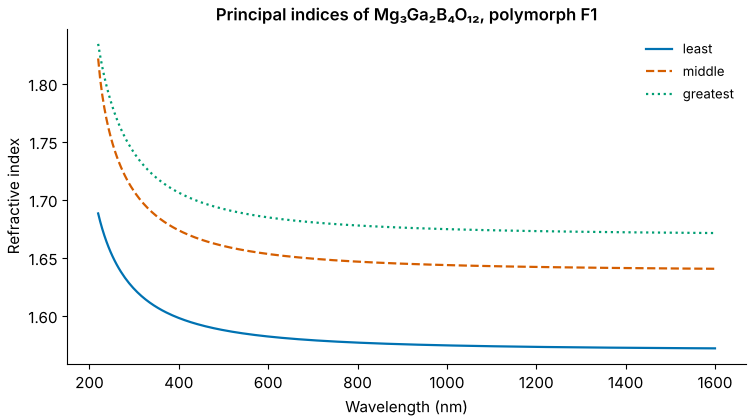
The three principal refractive indices where the crystal doesn't absorb by direct transitions, moved up by 1.28 eV to HSE06's gap. The lattice's part is left out.

Up to 4.31 eV the mean permittivity fits Sellmeier's form n² = 1.6703 + 0.9751 λ²/(λ² − 0.01616), with λ in µm, and misses by 9.8e-05 as a root mean square. From it come the group index, n − λ dn/dλ, and the dispersion of the group velocity, λ³/(2πc²) d²n/dλ². The lattice's part, which turns the dispersion negative in the infrared, is left out.

| Wavelength (nm) | Index | Group index | Dispersion (fs²/mm) |
| --- | --- | --- | --- |
| 355 | 1.670 | 1.769 | 219 |
| 405 | 1.659 | 1.730 | 173 |
| 486 | 1.648 | 1.695 | 131 |
| 589 | 1.641 | 1.671 | 101 |
| 656 | 1.638 | 1.662 | 88 |
| 1064 | 1.631 | 1.640 | 51 |
| 1550 | 1.628 | 1.633 | 34 |
| 2500 | 1.627 | 1.629 | 21 |

#### Excitons

The gap is indirect, so this is the exciton between the two band edges, and not the one that light makes directly. The band structure's run gave the edges' curvatures along x, y and z, as inverse masses in units of the free electron's: 0.640, 0.063, 0.241 for holes and 1.585, 2.530, 1.921 for electrons. Their means are 0.315 and 2.012, so the reduced mass is μ = 1/(0.315 + 2.012) = 0.430. With the electronic permittivity ε = 2.65, the hydrogen model binds an exciton by 13.606 eV × μ/ε² = 836 meV, at a radius of 0.529 Å × ε/μ = 3.3 Å. That radius is under 8 Å, the least at which the model is trusted here, so the number only says that the exciton is tightly bound.

#### Error bars

Each value was found again from the coarser mesh's spectrum, and with the gap raised by its own error bar. Its error bar is the root of the sum of the two changes' squares. That covers the sampling of the Brillouin zone alone. The last column has each value with r²SCAN+rVV10's own gap, and so shows how much it hangs on the functional. Neither covers excitons, local fields or the lattice's motion.

|  | Finer mesh | Coarser mesh | Gap raised by its error bar | ± | With no shift |
| --- | --- | --- | --- | --- | --- |
| Mean electronic permittivity after the shift | 2.645 | 2.646 | 2.645 | 0.000 | 2.822 |
| Least principal permittivity | 2.466 | 2.464 | 2.465 | 0.001 | 2.616 |
| Greatest principal permittivity | 2.786 | 2.787 | 2.786 | 0.002 | 2.982 |
| Mean index at 589 nm | 1.6405 | 1.6406 | 1.6404 | 0.0001 | 1.7005 |
| Birefringence at 589 nm without local fields | 0.1028 | 0.1038 | 0.1028 | 0.0010 | 0.1158 |
| Abbe number | 62.9 | 63.1 | 62.9 | 0.2 | 45.8 |
| Energy at which absorption first reaches 1 per µm (eV) | 5.925 | 5.996 | 5.927 | 0.071 | 4.682 |
| Absorption 0.5 eV above the least direct gap (1/µm) | 2.91 | 2.56 | 2.91 | 0.35 | 2.29 |
| Absorption 1 eV above the least direct gap (1/µm) | 4.36 | 4.87 | 4.36 | 0.50 | 3.50 |
| Reflectance at 589 nm (%) | 5.89 | 5.89 | 5.89 | 0.00 | 6.73 |

The error bar of HSE06's gaps is the 0.0025 eV between its two meshes, and covers the mesh alone.

#### Limits

The least gap is 0.19 eV under the least direct one, and absorption between the two, which needs a phonon, is left out.

The shift rests on HSE06. Another hybrid can give another gap, which the error bars don't cover.

The exciton's radius is too small for the hydrogen model, so its binding is only a rough size.

Local fields differ between the axes, so they can change the birefringence by far more than its error bar here. A self-consistent response to a field includes them, and this spectrum doesn't.



Further known sources of error: the limited number of empty bands.

## Carrier masses of Mg3Ga2B4O12 (F1)

The bands are VASP's, in r²SCAN, with a Hubbard U where the polymorph has one.

The values are those of state F1-1, which stands for the polymorph.

### The bands

The cell, in Å, is the one relaxed in r²SCAN+rVV10, with 21 atoms. Tensors below are in its Cartesian frame, directions in square brackets are the nearest short multiples of its vectors, within 8°, and k-points are fractions of its reciprocal vectors.

```
    0.0000     3.1625     0.0000
   -2.3129     0.0000     7.2892
    8.9889    -1.5813    -0.0134
```

The density was found in r²SCAN without spin–orbit coupling, in VASP, with plane waves to 500 eV on an 8×4×8 mesh. rVV10, which serves the forces, is left out.

VASP printed these iterations, with the energy, its change and the residuals:

```
       N       E                     dE             d eps       ncg     rms          rms(c)
DAV:   1    -0.191763635149E+03   -0.19176E+03   -0.37876E+00 15948   0.164E+01    0.197E+00
DAV:   2    -0.191731390682E+03    0.32244E-01   -0.32842E-01 21320   0.535E+00    0.259E+00
DAV:   3    -0.191734980533E+03   -0.35899E-02   -0.29796E-02 19610   0.101E+00    0.264E+00
DAV:   4    -0.191735688381E+03   -0.70785E-03   -0.27202E-02 22664   0.125E+00    0.618E-01
DAV:   5    -0.191729359510E+03    0.63289E-02   -0.12405E-02 18417   0.957E-01    0.141E+00
DAV:   6    -0.191730458925E+03   -0.10994E-02   -0.56907E-03 19026   0.509E-01    0.956E-02
DAV:   7    -0.191730554356E+03   -0.95431E-04   -0.42957E-04 18868   0.105E-01    0.723E-02
DAV:   8    -0.191730531668E+03    0.22688E-04   -0.50744E-05 11982   0.520E-02    0.521E-02
DAV:   9    -0.191730550785E+03   -0.19117E-04   -0.40095E-05 11188   0.573E-02    0.454E-02
DAV:  10    -0.191730574815E+03   -0.24030E-04   -0.17199E-05 11166   0.351E-02    0.181E-02
DAV:  11    -0.191730576481E+03   -0.16659E-05   -0.89288E-06 10666   0.249E-02
   1 F= -.19173058E+03 E0= -.19173058E+03  d E =-.167183E-28
```

Transport needs the bands' slopes within a few kT of each edge, which a uniform mesh smooths over where a valley is narrow. So the levels were found on a 14×6×14 mesh. No band bends sharply enough near an edge to need a finer spacing there. The mesh has 324 distinct k-points. 6 valence and 1 conduction bands come within 1.2 eV of the edges, and BoltzTraP2 fitted each by a Fourier series that reaches 221 Å in real space. The density, the levels and the fit took 913 s on 16 CPUs (AMD EPYC).

These are the levels in eV that VASP returned at the 160 k-points that come nearest to either edge, with the nearest first. V1 is the highest valence level and C1 the lowest conduction level.

| k | V3 | V2 | V1 | C1 |
| --- | --- | --- | --- | --- |
| (0, 0, 0.5) | 2.1853 | 2.3978 | 2.9836 | 7.6820 |
| (0, 0, 0) | 2.1653 | 2.7506 | 2.7962 | 7.3149 |
| (0, 0, 0.429) | 2.1843 | 2.4132 | 2.9774 | 7.6603 |
| (0.071, 0, 0.429) | 2.1241 | 2.4587 | 2.9769 | 7.8284 |
| (0, 0, 0.071) | 2.1662 | 2.7185 | 2.8216 | 7.3308 |
| (0, 0.167, 0.5) | 2.1812 | 2.4406 | 2.9661 | 7.7611 |
| (0.071, 0, 0.357) | 2.1203 | 2.4850 | 2.9654 | 7.7912 |
| (0, 0.167, 0.429) | 2.1796 | 2.4338 | 2.9638 | 7.7754 |
| (0.071, 0.167, 0.429) | 2.1189 | 2.4763 | 2.9604 | 7.9197 |
| (0, 0, 0.357) | 2.1814 | 2.4568 | 2.9597 | 7.6026 |
| (0.143, 0, 0.429) | 1.9795 | 2.5666 | 2.9583 | 8.2388 |
| (0, 0.167, −0.429) | 2.1812 | 2.4732 | 2.9557 | 7.7131 |
| (0.071, 0.167, 0.5) | 2.1181 | 2.4931 | 2.9557 | 7.8905 |
| (0.143, 0, 0.357) | 1.9769 | 2.5751 | 2.9536 | 8.2246 |
| (0.071, 0.167, 0.357) | 2.1176 | 2.4838 | 2.9533 | 7.9152 |
| (0, 0.167, 0.357) | 2.1768 | 2.4537 | 2.9493 | 7.7516 |
| (0.071, 0, 0.286) | 2.1140 | 2.5321 | 2.9435 | 7.7279 |
| (0.143, 0, 0.286) | 1.9704 | 2.5984 | 2.9398 | 8.1860 |
| (0.071, 0.167, −0.429) | 2.1163 | 2.5306 | 2.9395 | 7.8361 |
| (0.143, 0.167, 0.357) | 1.9702 | 2.5683 | 2.9377 | 8.3136 |
| (0.143, 0.167, 0.429) | 1.9661 | 2.5681 | 2.9371 | 8.3039 |
| (0.071, 0.167, 0.286) | 2.1147 | 2.5135 | 2.9351 | 7.8786 |
| (0, 0.167, −0.357) | 2.1800 | 2.5249 | 2.9337 | 7.6449 |
| (0, 0, 0.286) | 2.1774 | 2.5202 | 2.9319 | 7.5248 |
| (0, 0.333, 0.429) | 2.1599 | 2.5121 | 2.9290 | 8.0003 |
| (0.143, 0.167, 0.286) | 1.9711 | 2.5845 | 2.9288 | 8.2979 |
| (0, 0.333, 0.5) | 2.1626 | 2.5326 | 2.9272 | 7.9690 |
| (0.143, 0.167, 0.5) | 1.9597 | 2.5843 | 2.9266 | 8.2718 |
| (0, 0.167, 0.286) | 2.1732 | 2.4956 | 2.9250 | 7.6971 |
| (0, 0, 0.143) | 2.1690 | 2.6609 | 2.8594 | 7.3762 |
| (0.071, 0.333, 0.429) | 2.0993 | 2.5387 | 2.9211 | 8.1228 |
| (0, 0.333, 0.357) | 2.1574 | 2.5060 | 2.9198 | 8.0090 |
| (0.214, 0, 0.357) | 1.8369 | 2.6691 | 2.9196 | 8.7881 |
| (0.071, 0.333, 0.357) | 2.0976 | 2.5284 | 2.9188 | 8.1415 |
| (0.143, 0, 0.214) | 1.9634 | 2.6324 | 2.9182 | 8.1329 |
| (0.214, 0, 0.286) | 1.8343 | 2.6731 | 2.9149 | 8.7711 |
| (0, 0.333, −0.429) | 2.1645 | 2.5630 | 2.9144 | 7.9231 |
| (0.071, 0, 0.214) | 2.1080 | 2.5912 | 2.9133 | 7.6542 |
| (0.071, 0.167, −0.357) | 2.1151 | 2.5811 | 2.9132 | 7.7704 |
| (0.071, 0.333, 0.5) | 2.1011 | 2.5618 | 2.9128 | 8.0868 |
| (0.143, 0.167, 0.214) | 1.9695 | 2.6137 | 2.9110 | 8.2613 |
| (0.071, 0.167, 0.214) | 2.1114 | 2.5591 | 2.9086 | 7.8202 |
| (0.143, 0.167, −0.429) | 1.9552 | 2.6134 | 2.9074 | 8.2253 |
| (0.071, 0.333, 0.286) | 2.0961 | 2.5329 | 2.9062 | 8.1382 |
| (0.214, 0, 0.214) | 1.8475 | 2.6806 | 2.9059 | 8.7412 |
| (0, 0.5, 0.5) | 2.1442 | 2.5835 | 2.9040 | 8.1416 |
| (0.357, 0, −0.214) | 1.9824 | 2.6448 | 2.9034 | 9.2753 |
| (0, 0.167, −0.286) | 2.1779 | 2.5855 | 2.9022 | 7.5721 |
| (0.357, 0, −0.286) | 1.9663 | 2.6532 | 2.9014 | 9.2655 |
| (0.429, 0, −0.214) | 1.9390 | 2.6527 | 2.9014 | 9.0343 |
| (0, 0.333, 0.286) | 2.1552 | 2.5149 | 2.9005 | 7.9929 |
| (0, 0.5, 0.429) | 2.1444 | 2.5820 | 2.9005 | 8.1396 |
| (0.429, 0, −0.286) | 1.9356 | 2.6557 | 2.9005 | 9.0316 |
| (0.214, 0.167, 0.357) | 1.8427 | 2.6551 | 2.8978 | 8.8427 |
| (0, 0, 0.214) | 2.1729 | 2.5921 | 2.8974 | 7.4445 |
| (0.429, 0, −0.357) | 1.9250 | 2.6648 | 2.8974 | 9.0245 |
| (0.214, 0.167, 0.286) | 1.8465 | 2.6633 | 2.8971 | 8.8406 |
| (0.357, 0, 0) | 1.9358 | 2.6697 | 2.8966 | 9.2494 |
| (0.071, 0.333, −0.429) | 2.1029 | 2.5920 | 2.8955 | 8.0422 |
| (0.143, 0.333, 0.357) | 1.9387 | 2.5788 | 2.8949 | 8.4922 |
| (0, 0.167, 0.214) | 2.1699 | 2.5511 | 2.8941 | 7.6267 |
| (0.214, 0, 0.143) | 1.9007 | 2.6900 | 2.8941 | 8.7052 |
| (0.214, 0.167, 0.429) | 1.8370 | 2.6530 | 2.8931 | 8.8297 |
| (0, 0.333, −0.357) | 2.1658 | 2.5953 | 2.8928 | 7.8727 |
| (0.071, 0.5, 0.429) | 2.0871 | 2.5905 | 2.8926 | 8.2665 |
| (0.143, 0.333, 0.286) | 1.9400 | 2.5826 | 2.8914 | 8.4982 |
| (0.429, 0, 0) | 1.9067 | 2.6795 | 2.8914 | 9.0146 |
| (0.143, 0, 0.143) | 1.9738 | 2.6715 | 2.8912 | 8.0771 |
| (0.286, 0, 0) | 1.9684 | 2.6780 | 2.8911 | 9.2705 |
| (0.214, 0.167, 0.214) | 1.8510 | 2.6766 | 2.8910 | 8.8236 |
| (0.286, 0, −0.214) | 2.0002 | 2.6702 | 2.8910 | 9.2601 |
| (0, 0.5, 0.357) | 2.1453 | 2.5785 | 2.8908 | 8.1344 |
| (0.286, 0, −0.143) | 2.0113 | 2.6676 | 2.8907 | 9.2563 |
| (0.286, 0, 0.071) | 1.9208 | 2.6909 | 2.8898 | 9.2851 |
| (0.143, 0.333, 0.429) | 1.9395 | 2.5880 | 2.8896 | 8.4714 |
| (0.357, 0, 0.071) | 1.8943 | 2.6937 | 2.8872 | 9.2314 |
| (0.071, 0.5, 0.357) | 2.0867 | 2.5900 | 2.8871 | 8.2633 |
| (0.5, 0, 0) | 1.8945 | 2.6870 | 2.8870 | 8.9301 |
| (0.143, 0.167, 0.143) | 1.9667 | 2.6507 | 2.8866 | 8.2130 |
| (0.5, 0, 0.071) | 1.8918 | 2.6875 | 2.8864 | 8.9300 |
| (0.071, 0.333, 0.214) | 2.0950 | 2.5509 | 2.8855 | 8.1138 |
| (0.286, 0, 0.143) | 1.8642 | 2.7077 | 2.8854 | 9.3009 |
| (0.5, 0, 0.143) | 1.8854 | 2.6888 | 2.8853 | 8.9297 |
| (0.5, 0, 0.214) | 1.8801 | 2.6899 | 2.8844 | 8.9295 |
| (0.214, 0.167, 0.5) | 1.8337 | 2.6579 | 2.8834 | 8.8045 |
| (0.429, 0, 0.071) | 1.8813 | 2.6985 | 2.8820 | 9.0040 |
| (0.357, 0.167, −0.143) | 1.9520 | 2.6526 | 2.8818 | 9.2471 |
| (0.143, 0.167, −0.357) | 1.9682 | 2.6504 | 2.8816 | 8.1749 |
| (0.214, 0, 0.071) | 1.9547 | 2.6996 | 2.8813 | 8.6704 |
| (0.429, 0.167, −0.214) | 1.9260 | 2.6408 | 2.8805 | 8.9981 |
| (0.214, 0.167, 0.143) | 1.8651 | 2.6925 | 2.8800 | 8.7960 |
| (0.357, 0.167, −0.214) | 1.9652 | 2.6410 | 2.8800 | 9.2462 |
| (0.071, 0.167, −0.286) | 2.1152 | 2.6356 | 2.8797 | 7.7069 |
| (0.143, 0.333, 0.214) | 1.9412 | 2.5989 | 2.8797 | 8.4881 |
| (0.429, 0.167, −0.143) | 1.9166 | 2.6507 | 2.8795 | 8.9971 |
| (0.357, 0.167, −0.071) | 1.9274 | 2.6697 | 2.8794 | 9.2376 |
| (0.429, 0.167, −0.286) | 1.9295 | 2.6357 | 2.8788 | 8.9936 |
| (0.286, 0, 0.214) | 1.8097 | 2.7261 | 2.8782 | 9.3142 |
| (0.071, 0, 0.143) | 2.1035 | 2.6532 | 2.8779 | 7.5851 |
| (0.071, 0.167, 0.143) | 2.1089 | 2.6121 | 2.8769 | 7.7541 |
| (0.143, 0.333, 0.5) | 1.9433 | 2.6078 | 2.8762 | 8.4407 |
| (0, 0.5, 0.286) | 2.1463 | 2.5742 | 2.8760 | 8.1292 |
| (0.071, 0.5, 0.286) | 2.0863 | 2.5890 | 2.8760 | 8.2587 |
| (0.357, 0.167, −0.286) | 1.9641 | 2.6359 | 2.8757 | 9.2350 |
| (0.429, 0.167, −0.071) | 1.9024 | 2.6645 | 2.8754 | 8.9907 |
| (0, 0.333, 0.214) | 2.1541 | 2.5360 | 2.8753 | 7.9563 |
| (0.429, 0.167, −0.357) | 1.9262 | 2.6363 | 2.8750 | 8.9849 |
| (0.357, 0, 0.143) | 1.8469 | 2.7234 | 2.8719 | 9.2149 |
| (0.071, 0.333, −0.357) | 2.1045 | 2.6219 | 2.8718 | 7.9981 |
| (0.357, 0.167, 0) | 1.8950 | 2.6911 | 2.8713 | 9.2212 |
| (0.286, 0, 0.286) | 1.7753 | 2.7415 | 2.8705 | 9.3230 |
| (0.429, 0, 0.143) | 1.8525 | 2.7194 | 2.8703 | 8.9948 |
| (0.214, 0.167, −0.429) | 1.8727 | 2.6685 | 2.8702 | 8.7727 |
| (0.214, 0, 0) | 1.9979 | 2.7075 | 2.8700 | 8.6433 |
| (0.357, 0.167, −0.357) | 1.9476 | 2.6391 | 2.8697 | 9.2175 |
| (0.429, 0.167, −0.429) | 1.9147 | 2.6428 | 2.8694 | 8.9740 |
| (0.286, 0.167, 0) | 1.9160 | 2.7033 | 2.8680 | 9.3002 |
| (0.286, 0.167, −0.071) | 1.9539 | 2.6909 | 2.8680 | 9.2903 |
| (0, 0.333, −0.286) | 2.1661 | 2.6220 | 2.8671 | 7.8281 |
| (0.286, 0, 0.357) | 1.7669 | 2.7477 | 2.8671 | 9.3260 |
| (0.429, 0.167, 0) | 1.8836 | 2.6811 | 2.8669 | 8.9806 |
| (0.5, 0.167, 0.429) | 1.8895 | 2.6631 | 2.8660 | 8.8905 |
| (0.5, 0.167, 0) | 1.8901 | 2.6634 | 2.8658 | 8.8905 |
| (0.214, 0.167, 0.071) | 1.9000 | 2.7082 | 2.8657 | 8.7637 |
| (0, 0.167, −0.214) | 2.1756 | 2.6436 | 2.8656 | 7.5087 |
| (0.5, 0.167, 0.357) | 1.8853 | 2.6637 | 2.8656 | 8.8901 |
| (0.286, 0.167, −0.143) | 1.9798 | 2.6798 | 2.8655 | 9.2849 |
| (0.5, 0.167, 0.071) | 1.8867 | 2.6646 | 2.8651 | 8.8901 |
| (0.5, 0.167, 0.286) | 1.8804 | 2.6647 | 2.8647 | 8.8896 |
| (0.5, 0.167, 0.143) | 1.8815 | 2.6654 | 2.8643 | 8.8897 |
| (0.5, 0.167, 0.214) | 1.8787 | 2.6655 | 2.8641 | 8.8895 |
| (0.286, 0.167, 0.071) | 1.8732 | 2.7161 | 2.8640 | 9.3122 |
| (0.214, 0, −0.143) | 2.0219 | 2.7120 | 2.8636 | 8.6284 |
| (0.286, 0.167, −0.214) | 1.9882 | 2.6709 | 2.8620 | 9.2854 |
| (0.429, 0.167, 0.5) | 1.8949 | 2.6555 | 2.8619 | 8.9631 |
| (0.143, 0, 0.071) | 2.0069 | 2.7098 | 2.8618 | 8.0293 |
| (0.357, 0.167, −0.429) | 1.9157 | 2.6513 | 2.8616 | 9.1987 |
| (0.143, 0.333, 0.143) | 1.9413 | 2.6238 | 2.8613 | 8.4642 |
| (0.071, 0.5, 0.214) | 2.0861 | 2.5890 | 2.8612 | 8.2550 |
| (0, 0.167, 0.143) | 2.1677 | 2.6098 | 2.8606 | 7.5554 |
| (0.071, 0.333, 0.143) | 2.0948 | 2.5775 | 2.8606 | 8.0744 |
| (0.143, 0.5, 0.429) | 1.9436 | 2.6096 | 2.8602 | 8.5991 |
| (0.286, 0.167, −0.286) | 1.9759 | 2.6658 | 2.8590 | 9.2921 |
| (0.143, 0.5, 0.357) | 1.9419 | 2.6110 | 2.8585 | 8.5981 |
| (0.429, 0, 0.214) | 1.8271 | 2.7372 | 2.8585 | 8.9886 |
| (0, 0.5, 0.214) | 2.1473 | 2.5702 | 2.8578 | 8.1263 |
| (0.143, 0.167, 0.071) | 1.9653 | 2.6898 | 2.8574 | 8.1634 |
| (0.143, 0.333, −0.429) | 1.9497 | 2.6339 | 2.8569 | 8.4067 |
| (0.286, 0.167, −0.357) | 1.9429 | 2.6664 | 2.8568 | 9.3035 |
| (0.286, 0.167, 0.143) | 1.8356 | 2.7275 | 2.8566 | 9.3238 |
| (0.357, 0.167, 0.071) | 1.8594 | 2.7158 | 2.8562 | 9.2026 |
| (0.214, 0.167, −0.357) | 1.9269 | 2.6832 | 2.8555 | 8.7410 |
| (0.429, 0.167, 0.071) | 1.8621 | 2.6980 | 2.8550 | 8.9690 |
| (0.286, 0.167, −0.429) | 1.8921 | 2.6739 | 2.8542 | 9.3168 |
| (0.143, 0.5, 0.286) | 1.9375 | 2.6156 | 2.8531 | 8.5957 |
| (0.429, 0, 0.286) | 1.8162 | 2.7446 | 2.8530 | 8.9864 |
| (0.429, 0.167, 0.429) | 1.8689 | 2.6732 | 2.8527 | 8.9541 |
| (0.143, 0.167, −0.286) | 1.9939 | 2.6898 | 2.8519 | 8.1305 |
| (0, 0.167, −0.071) | 2.1708 | 2.7131 | 2.8059 | 7.4473 |
| (0.286, 0.167, 0.5) | 1.8298 | 2.6872 | 2.8510 | 9.3287 |

BoltzTraP2 returned 2.9835 eV for the valence band's top and 7.3149 eV for the conduction band's bottom. Their difference is a gap of 4.331 eV, against 4.280 eV in the run that relaxed the cell, which had rVV10 and other settings. A semilocal gap is too narrow, and a hybrid functional widens it by mixing in exact exchange. In separate runs in our DFT code, the dielectric-dependent hybrid of r²SCAN made this state's gap 3.020 eV wider than r²SCAN did, so for transport the two sides were moved that much further apart. That matters only for carriers that heat excites across it, and leaves the masses as they are.

A series can swing between its points, so 40 further k-points beside the edges were calculated and kept out of the fit:

| k | V1 calculated | V1 fitted | C1 calculated | C1 fitted |
| --- | --- | --- | --- | --- |
| (0.002, −0.012, 0) | 2.7963 | 2.7965 | 7.3158 | 7.3159 |
| (−0.011, −0.009, 0.023) | 2.7978 | 2.7984 | 7.3206 | 7.3205 |
| (−0.007, 0.032, −0.027) | 2.8000 | 2.8003 | 7.3228 | 7.3232 |
| (−0.029, 0.059, 0.02) | 2.7989 | 2.8014 | 7.3660 | 7.3664 |
| (0.002, −0.012, 0.071) | 2.8207 | 2.8202 | 7.3302 | 7.3302 |
| (−0.011, −0.009, 0.094) | 2.8296 | 2.8290 | 7.3427 | 7.3425 |
| (−0.007, 0.032, 0.044) | 2.8105 | 2.8101 | 7.3304 | 7.3309 |
| (−0.029, 0.059, 0.092) | 2.8298 | 2.8283 | 7.3930 | 7.3934 |
| (0.002, −0.012, 0.143) | 2.8585 | 2.8586 | 7.3742 | 7.3743 |
| (−0.011, −0.009, 0.166) | 2.8678 | 2.8677 | 7.3931 | 7.3930 |
| (−0.007, 0.032, 0.116) | 2.8462 | 2.8460 | 7.3684 | 7.3689 |
| (−0.029, 0.059, 0.163) | 2.8663 | 2.8659 | 7.4467 | 7.4469 |
| (0.002, −0.012, 0.214) | 2.8968 | 2.8968 | 7.4416 | 7.4416 |
| (−0.011, −0.009, 0.237) | 2.9056 | 2.9055 | 7.4646 | 7.4645 |
| (−0.007, 0.032, 0.187) | 2.8838 | 2.8836 | 7.4314 | 7.4317 |
| (−0.029, 0.059, 0.235) | 2.9025 | 2.9026 | 7.5189 | 7.5188 |
| (0.002, −0.012, 0.428) | 2.9772 | 2.9772 | 7.6589 | 7.6589 |
| (−0.011, −0.009, 0.452) | 2.9797 | 2.9797 | 7.6721 | 7.6718 |
| (−0.007, 0.032, 0.402) | 2.9715 | 2.9715 | 7.6533 | 7.6533 |
| (−0.029, 0.059, 0.449) | 2.9764 | 2.9764 | 7.7117 | 7.7105 |
| (0.002, −0.012, 0.5) | 2.9835 | 2.9835 | 7.6826 | 7.6826 |
| (−0.011, −0.009, −0.477) | 2.9831 | 2.9830 | 7.6852 | 7.6849 |
| (−0.007, 0.032, 0.473) | 2.9821 | 2.9820 | 7.6854 | 7.6853 |
| (−0.029, 0.059, −0.48) | 2.9803 | 2.9802 | 7.7168 | 7.7155 |
| (0.002, 0.155, 0.5) | 2.9683 | 2.9683 | 7.7502 | 7.7505 |
| (−0.011, 0.158, −0.477) | 2.9663 | 2.9663 | 7.7484 | 7.7483 |
| (−0.007, 0.199, 0.473) | 2.9603 | 2.9603 | 7.8070 | 7.8060 |
| (−0.029, 0.226, −0.48) | 2.9515 | 2.9516 | 7.8453 | 7.8421 |
| (0.002, 0.155, −0.072) | 2.8055 | 2.8058 | 7.4303 | 7.4311 |
| (−0.011, 0.158, −0.048) | 2.8031 | 2.8035 | 7.4389 | 7.4392 |
| (−0.007, 0.199, −0.098) | 2.8126 | 2.8123 | 7.5029 | 7.4996 |
| (−0.029, 0.226, −0.051) | 2.8076 | 2.8066 | 7.5793 | 7.5722 |
| (0.074, −0.012, 0.357) | 2.9647 | 2.9648 | 7.7981 | 7.7984 |
| (0.06, −0.009, 0.38) | 2.9704 | 2.9704 | 7.7575 | 7.7562 |
| (0.065, 0.032, 0.33) | 2.9587 | 2.9588 | 7.7518 | 7.7511 |
| (0.042, 0.059, 0.377) | 2.9693 | 2.9693 | 7.7223 | 7.7207 |
| (0.074, −0.012, 0.428) | 2.9764 | 2.9764 | 7.8365 | 7.8369 |
| (0.06, −0.009, 0.452) | 2.9794 | 2.9794 | 7.7888 | 7.7875 |
| (0.065, 0.032, 0.402) | 2.9743 | 2.9744 | 7.7979 | 7.7970 |
| (0.042, 0.059, 0.449) | 2.9790 | 2.9788 | 7.7474 | 7.7456 |

Over all the bands, weighted by how near each level is to its edge, the root mean square miss is 0.5 meV. The series doesn't overshoot the calculated edges.

### Valleys and band edges

A valley is a minimum of a band's distance from the gap. Minima with a barrier of under 15 meV between them count as one valley, which is placed at a point of symmetry if it holds one, and its depth is that of its lowest point. These lie within 0.3 eV of their edge. Copies are those that symmetry makes, less any that are joined in that way, and more copies or bands hold more carriers at the same energy.

| Carriers | k | Depth (eV) | Copies | Bands |
| --- | --- | --- | --- | --- |
| holes | (0, 0, 0.5) | 0.000 | 1 | 1 |
| holes | (−0.383, 0, 0.192) | 0.079 | 2 | 1 |
| holes | (0.358, 0, 0.325) | 0.188 | 2 | 1 |
| holes | (0.092, 0, −0.05) | 0.216 | 2 | 1 |
| electrons | (0, 0, 0) | 0.000 | 1 | 1 |

The highest valence band is 0.27 eV wide among the calculated points, and the lowest conduction band 2.07 eV.

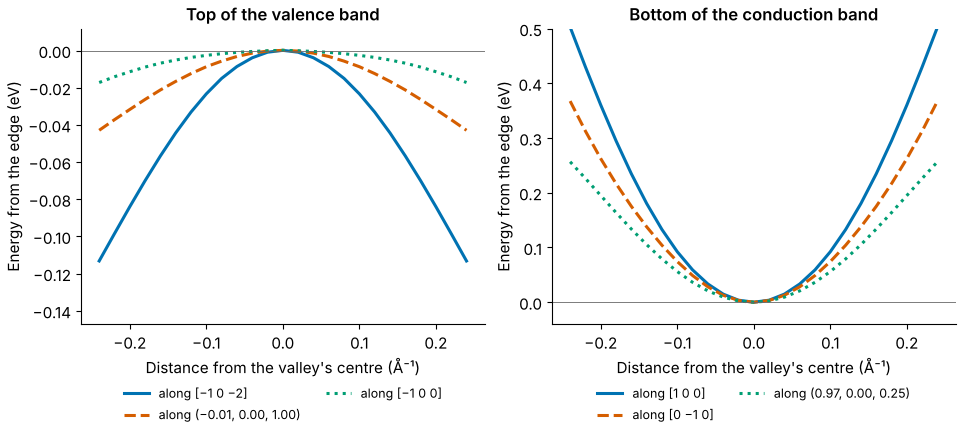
The interpolated bands of Mg3Ga2B4O12 (F1) near each edge, in r²SCAN, along the three principal axes of that side's conductivity. Thick lines are the band at the edge, and thin ones any of the next three that come into view. The two panels have their own scales.

The band at the holes' edge, in eV from that edge, through k = (0, 0, 0.5):

| Distance (Å⁻¹) | Along [−1 0 −2] | Along (−0.01, 0.00, 1.00) | Along [−1 0 0] |
| --- | --- | --- | --- |
| −0.24 | −0.1132 | −0.0429 | −0.0172 |
| −0.22 | −0.0985 | −0.0372 | −0.0141 |
| −0.20 | −0.0840 | −0.0317 | −0.0114 |
| −0.18 | −0.0700 | −0.0263 | −0.0089 |
| −0.16 | −0.0567 | −0.0212 | −0.0068 |
| −0.14 | −0.0443 | −0.0166 | −0.0051 |
| −0.12 | −0.0331 | −0.0124 | −0.0037 |
| −0.10 | −0.0233 | −0.0087 | −0.0026 |
| −0.08 | −0.0150 | −0.0057 | −0.0017 |
| −0.06 | −0.0086 | −0.0032 | −0.0010 |
| −0.04 | −0.0039 | −0.0014 | −0.0005 |
| −0.02 | −0.0009 | −0.0003 | −0.0001 |
| 0.00 | 0.0001 | 0.0001 | 0.0001 |
| 0.02 | −0.0009 | −0.0003 | −0.0001 |
| 0.04 | −0.0039 | −0.0014 | −0.0005 |
| 0.06 | −0.0086 | −0.0032 | −0.0010 |
| 0.08 | −0.0150 | −0.0057 | −0.0017 |
| 0.10 | −0.0233 | −0.0087 | −0.0026 |
| 0.12 | −0.0331 | −0.0124 | −0.0037 |
| 0.14 | −0.0443 | −0.0166 | −0.0051 |
| 0.16 | −0.0567 | −0.0212 | −0.0068 |
| 0.18 | −0.0700 | −0.0263 | −0.0089 |
| 0.20 | −0.0840 | −0.0317 | −0.0114 |
| 0.22 | −0.0985 | −0.0372 | −0.0141 |
| 0.24 | −0.1132 | −0.0429 | −0.0172 |

Its rise is its mean move away from the gap at ±0.04 Å⁻¹, and a parabola has m/mₑ = 3.81 eV Å² × k² over that rise. These masses are the fitted series' at this one point, and the next section's average over all the warm carriers.

| Along | Rise (meV) | Mass (mₑ) |
| --- | --- | --- |
| [−1 0 −2] | 4.00 | 1.5 |
| (−0.01, 0.00, 1.00) | 1.50 | 4.1 |
| [−1 0 0] | 0.60 | 10 |

The band at the electrons' edge, in eV from that edge, through k = (0, 0, 0):

| Distance (Å⁻¹) | Along [1 0 0] | Along [0 −1 0] | Along (0.97, 0.00, 0.25) |
| --- | --- | --- | --- |
| −0.24 | 0.5028 | 0.3676 | 0.2567 |
| −0.22 | 0.4300 | 0.3127 | 0.2262 |
| −0.20 | 0.3604 | 0.2624 | 0.1950 |
| −0.18 | 0.2950 | 0.2167 | 0.1638 |
| −0.16 | 0.2347 | 0.1752 | 0.1337 |
| −0.14 | 0.1804 | 0.1378 | 0.1052 |
| −0.12 | 0.1328 | 0.1041 | 0.0791 |
| −0.10 | 0.0923 | 0.0743 | 0.0560 |
| −0.08 | 0.0591 | 0.0488 | 0.0364 |
| −0.06 | 0.0333 | 0.0281 | 0.0207 |
| −0.04 | 0.0148 | 0.0127 | 0.0093 |
| −0.02 | 0.0037 | 0.0032 | 0.0023 |
| 0.00 | 0.0000 | 0.0000 | 0.0000 |
| 0.02 | 0.0037 | 0.0032 | 0.0023 |
| 0.04 | 0.0148 | 0.0127 | 0.0093 |
| 0.06 | 0.0333 | 0.0281 | 0.0207 |
| 0.08 | 0.0591 | 0.0488 | 0.0364 |
| 0.10 | 0.0923 | 0.0743 | 0.0560 |
| 0.12 | 0.1328 | 0.1041 | 0.0791 |
| 0.14 | 0.1804 | 0.1378 | 0.1052 |
| 0.16 | 0.2347 | 0.1752 | 0.1337 |
| 0.18 | 0.2950 | 0.2167 | 0.1638 |
| 0.20 | 0.3604 | 0.2624 | 0.1950 |
| 0.22 | 0.4300 | 0.3127 | 0.2262 |
| 0.24 | 0.5028 | 0.3676 | 0.2567 |

Its rises and masses are found in the same way.

| Along | Rise (meV) | Mass (mₑ) |
| --- | --- | --- |
| [1 0 0] | 14.80 | 0.41 |
| [0 −1 0] | 12.70 | 0.48 |
| (0.97, 0.00, 0.25) | 9.30 | 0.66 |

### Effective masses

The mass that counts for conduction averages over every valley and band that the carriers occupy. With one time τ between collisions, σ = ne²τ/m, so the calculated σ/τ and n give the tensor 1/m without any knowledge of τ.

For holes at 300 K, BoltzTraP2 returned these densities and conductivities, with σ/τ in 10¹⁶ S/(m s):

| Fermi level into the band (eV) | Holes per cm³ | xx | xy | xz | yy | yz | zz |
| --- | --- | --- | --- | --- | --- | --- | --- |
| −0.260 | 1.29×10¹⁶ | 0.0153 | 0.0000 | 0.0001 | 0.0029 | 0.0000 | 0.0065 |
| −0.240 | 2.80×10¹⁶ | 0.0331 | 0.0000 | 0.0002 | 0.0062 | 0.0000 | 0.0142 |
| −0.220 | 6.06×10¹⁶ | 0.0717 | 0.0000 | 0.0004 | 0.0135 | 0.0000 | 0.0308 |
| −0.200 | 1.31×10¹⁷ | 0.1554 | 0.0000 | 0.0008 | 0.0292 | 0.0000 | 0.0667 |
| −0.180 | 2.85×10¹⁷ | 0.3367 | 0.0000 | 0.0017 | 0.0632 | 0.0000 | 0.1445 |
| −0.160 | 6.17×10¹⁷ | 0.7295 | 0.0000 | 0.0037 | 0.1369 | 0.0000 | 0.3131 |
| −0.140 | 1.34×10¹⁸ | 1.5799 | 0.0000 | 0.0080 | 0.2966 | 0.0000 | 0.6781 |
| −0.120 | 2.89×10¹⁸ | 3.4177 | 0.0000 | 0.0172 | 0.6418 | 0.0000 | 1.4671 |
| −0.100 | 6.25×10¹⁸ | 7.3765 | 0.0000 | 0.0367 | 1.3862 | 0.0000 | 3.1678 |
| −0.080 | 1.35×10¹⁹ | 15.8421 | 0.0001 | 0.0775 | 2.9821 | −0.0001 | 6.8093 |
| −0.060 | 2.87×10¹⁹ | 33.6761 | 0.0002 | 0.1581 | 6.3613 | −0.0001 | 14.5022 |
| −0.040 | 6.04×10¹⁹ | 70.1340 | 0.0005 | 0.2978 | 13.3424 | −0.0003 | 30.3227 |

Between those rows, the 1.0×10¹⁷ holes per cm³ of a net doping of 10¹⁷ have this σ/τ, in the same unit:

```
    0.118230     0.000001     0.000598
    0.000001     0.022187    -0.000001
    0.000598    -0.000001     0.050735
```

Dividing by ne²/mₑ = 0.2818, also in that unit, gives 1/m in 1/mₑ:

```
    0.41956     0.00000     0.00212
    0.00000     0.07873     0.00000
    0.00212     0.00000     0.18004
```

Its principal masses are 2.4 along [1 0 2], 5.6 along (−0.01, 0.00, 1.00) and 13 along [1 0 0]. The conductivity mass of grains side by side is their harmonic mean, 4.42 mₑ. The Fermi level lies 0.207 eV from the edge, inside the gap, where one parabolic band of free electrons would hold 8.34×10¹⁵ per cm³. The density-of-states mass is therefore (1.00×10¹⁷/8.34×10¹⁵)^(2/3) = 5.24 mₑ.

With four different tenths of the k-points left out of the fit, though never the two at the edges, the conductivity mass is 4.417, 4.438, 4.424 and 4.427. Its largest change, 0.016 mₑ, is taken as the error from the sampling.

For electrons at 300 K, BoltzTraP2 returned these densities and conductivities, with σ/τ in 10¹⁶ S/(m s):

| Fermi level into the band (eV) | Electrons per cm³ | xx | xy | xz | yy | yz | zz |
| --- | --- | --- | --- | --- | --- | --- | --- |
| −0.170 | 1.31×10¹⁶ | 0.0534 | 0.0000 | −0.0045 | 0.0882 | 0.0000 | 0.0694 |
| −0.150 | 2.84×10¹⁶ | 0.1157 | 0.0000 | −0.0098 | 0.1912 | 0.0000 | 0.1504 |
| −0.130 | 6.14×10¹⁶ | 0.2505 | 0.0000 | −0.0211 | 0.4139 | 0.0000 | 0.3256 |
| −0.110 | 1.33×10¹⁷ | 0.5415 | 0.0001 | −0.0457 | 0.8947 | 0.0001 | 0.7039 |
| −0.090 | 2.86×10¹⁷ | 1.1670 | 0.0001 | −0.0985 | 1.9285 | 0.0001 | 1.5168 |
| −0.070 | 6.13×10¹⁷ | 2.4982 | 0.0003 | −0.2108 | 4.1304 | 0.0003 | 3.2470 |
| −0.050 | 1.30×10¹⁸ | 5.2763 | 0.0006 | −0.4452 | 8.7312 | 0.0006 | 6.8570 |
| −0.030 | 2.67×10¹⁸ | 10.8564 | 0.0012 | −0.9159 | 17.9972 | 0.0010 | 14.1060 |
| −0.010 | 5.28×10¹⁸ | 21.3435 | 0.0023 | −1.8006 | 35.5011 | 0.0014 | 27.7239 |
| +0.010 | 9.76×10¹⁸ | 39.2079 | 0.0032 | −3.3091 | 65.5908 | 0.0010 | 50.9123 |
| +0.030 | 1.67×10¹⁹ | 66.2676 | 0.0020 | −5.6031 | 111.8300 | −0.0008 | 86.0394 |
| +0.050 | 2.63×10¹⁹ | 102.9030 | −0.0036 | −8.7416 | 175.7260 | −0.0038 | 133.6620 |
| +0.070 | 3.85×10¹⁹ | 148.2660 | −0.0120 | −12.7152 | 256.9550 | −0.0088 | 192.8520 |
| +0.090 | 5.33×10¹⁹ | 200.9760 | −0.0172 | −17.5210 | 354.3790 | −0.0145 | 262.1510 |
| +0.110 | 7.04×10¹⁹ | 259.6160 | −0.0143 | −23.2090 | 466.7750 | −0.0150 | 340.2230 |
| +0.130 | 8.97×10¹⁹ | 322.9280 | −0.0108 | −29.8929 | 593.1150 | −0.0092 | 426.0710 |

Between those rows, the 1.0×10¹⁷ electrons per cm³ of a net doping of 10¹⁷ have this σ/τ, in the same unit:

```
    0.4077     0.0000    -0.0344
    0.0000     0.6735     0.0000
   -0.0344     0.0000     0.5299
```

Dividing by ne²/mₑ = 0.2818, also in that unit, gives 1/m in 1/mₑ:

```
    1.447     0.000    -0.122
    0.000     2.390     0.000
   -0.122     0.000     1.880
```

Its principal masses are 0.42 along [1 0 0], 0.52 along [0 1 0] and 0.71 along (0.97, 0.00, 0.25). The conductivity mass of grains side by side is their harmonic mean, 0.525 mₑ. The Fermi level lies 0.117 eV from the edge, inside the gap, where one parabolic band of free electrons would hold 2.67×10¹⁷ per cm³. The density-of-states mass is therefore (1.00×10¹⁷/2.67×10¹⁷)^(2/3) = 0.520 mₑ.

With four different tenths of the k-points left out of the fit, though never the two at the edges, the conductivity mass is 0.5247, 0.5247, 0.5206 and 0.5249. Its largest change, 0.0042 mₑ, is taken as the error from the sampling. BoltzTraP2's four fits and sums, for both carriers, took 87 s on 4 CPUs (Intel Xeon @ 2.80GHz).

Hotter carriers reach further from the edge, where a band is no longer a parabola and other valleys begin:

| Carriers | T (K) | Lightest | Middle | Heaviest | Conductivity mass | Density-of-states mass |
| --- | --- | --- | --- | --- | --- | --- |
| holes | 300 | 2.38 | 5.55 | 12.7 | 4.42 | 5.24 |
| holes | 600 | 4.21 | 7.87 | 17.3 | 7.10 | 6.32 |
| holes | 900 | 6.19 | 10.6 | 21.2 | 9.91 | 6.61 |
| electrons | 300 | 0.418 | 0.523 | 0.707 | 0.525 | 0.520 |
| electrons | 600 | 0.425 | 0.563 | 0.783 | 0.555 | 0.538 |
| electrons | 900 | 0.434 | 0.598 | 0.897 | 0.589 | 0.558 |

### The undoped crystal

A band holds carriers as N = 2(m kT/2πħ²)^(3/2) levels at its edge would, with m the density-of-states mass above. Heat then excites nᵢ = √(N_c N_v) exp(−E_g/2kT) of each kind. The gap is 4.331 + 3.020 = 7.351 eV, with the correction from the dielectric-dependent hybrid of r²SCAN, and is kept at its value for atoms at rest. Hybrids differ in how much exact exchange they mix in, and so in the gap. In the calculation of this polymorph's optics, HSE06 widens it by 5.560 − 4.279 = 1.281 eV. That would multiply nᵢ at 300 K by exp((3.020 − 1.281) eV/2kT), which is about 4.0×10¹⁴, and shows how uncertain nᵢ is.

| T (K) | N_c (per cm³) | N_v (per cm³) | E_g/2kT | nᵢ (per cm³) | Fermi level above the valence top (eV) |
| --- | --- | --- | --- | --- | --- |
| 300 | 9.41×10¹⁸ | 3.01×10²⁰ | 142.18 | 9.49×10⁻⁴³ | 3.720 |
| 600 | 2.80×10¹⁹ | 1.13×10²¹ | 71.09 | 2.37×10⁻¹¹ | 3.771 |
| 900 | 5.43×10¹⁹ | 2.21×10²¹ | 47.39 | 0.906 | 3.819 |

### The Hall effect

With one kind of carrier alone, a Hall measurement gives n/r in place of the carriers' density n. With one time between collisions, the factor r is 1 for a single parabolic band, and departs from it where bands are warped or where light and heavy carriers conduct together. The sums were taken on a mesh of 165×75×63. For each carrier, S is the sum of v²(−∂f/∂E) along an axis, in 1/mₑ, and A is that of the slopes times the band's curvature in the plane of two axes, in 1/mₑ². For a field along axis 3, r₃ = A₁₂/(S₁S₂), and likewise for the others. None is given where the carriers would have to move along an axis with a mass over 3, since they would hop. A time that changes with energy would raise r. The fit and these sums took 36 s on 16 CPUs (AMD EPYC).

For electrons, axes 1, 2 and 3 lie along [1 0 0], [0 −1 0] and (0.97, 0.00, 0.25).

| T (K) | Per cm³ | S₁ | S₂ | S₃ | A₂₃ | A₁₃ | A₁₂ | r₁ | r₂ | r₃ |
| --- | --- | --- | --- | --- | --- | --- | --- | --- | --- | --- |
| 300 | 10¹⁷ | 2.389 | 1.912 | 1.414 | 2.711 | 3.382 | 4.572 | 1.00 | 1.00 | 1.00 |
| 300 | 10¹⁹ | 2.383 | 1.881 | 1.393 | 2.627 | 3.323 | 4.487 | 1.00 | 1.00 | 1.00 |
| 300 | 10²⁰ | 2.342 | 1.703 | 1.229 | 2.098 | 2.887 | 3.993 | 1.00 | 1.00 | 1.00 |
| 600 | 10¹⁷ | 2.352 | 1.776 | 1.277 | 2.293 | 3.019 | 4.186 | 1.01 | 1.01 | 1.00 |
| 600 | 10¹⁹ | 2.348 | 1.760 | 1.261 | 2.244 | 2.976 | 4.142 | 1.01 | 1.01 | 1.00 |
| 600 | 10²⁰ | 2.310 | 1.652 | 1.123 | 1.881 | 2.618 | 3.826 | 1.01 | 1.01 | 1.00 |
| 900 | 10¹⁷ | 2.302 | 1.673 | 1.115 | 1.922 | 2.609 | 3.872 | 1.03 | 1.02 | 1.01 |
| 900 | 10¹⁹ | 2.298 | 1.664 | 1.102 | 1.888 | 2.574 | 3.844 | 1.03 | 1.02 | 1.01 |
| 900 | 10²⁰ | 2.261 | 1.592 | 0.9814 | 1.620 | 2.270 | 3.620 | 1.04 | 1.02 | 1.01 |

### Limits

A mass's error bar is its largest change when a tenth of the k-points is left out of the fit. That covers the sampling alone, and not the functional or the model. No Boltzmann mobility is given for holes. The holes' conductivity mass is over 3 electron masses, so they would go only about an atomic spacing between collisions, and band transport doesn't describe them. No Boltzmann mobility is given for electrons. It would need the static permittivity and the elastic constants of this cell from DFT. Whether the crystal can be doped is a question for its defects.
